# Simulated properties of K2Na2Ca10Ag3HgCl28, polymorph S56

The nominal charges in K2Na2Ca10Ag3HgCl28 are K +1, Na +1, Ca +2, Ag +1, Hg +1 and Cl -1. A structure search gave the polymorphs and their orderings their names. “The learned potential” is the interatomic potential of that search. These logs supplement a report on the compound, whose other calculations supply the inputs that aren't derived here.

S56, an ordered state, as relaxed in r²SCAN+rVV10 with no U, in fractional coordinates:
P1; a 6.694, b 7.398, c 24.091, α 89.7, β 89.5, γ 89.9
K 0.426 0.446 0.401
K 0.947 0.410 0.736
Na 0.466 0.315 0.640
Na 0.932 0.534 0.500
Ca 0.995 0.937 0.392
Ca 0.982 0.826 0.857
Ca 0.477 0.329 0.854
Ca 0.464 0.341 0.133
Ca 0.978 0.839 0.133
Ca 0.471 0.022 0.274
Ca 0.965 0.516 0.277
Ca 0.527 0.906 0.735
Ca 0.481 0.006 0.998
Ca 0.966 0.504 0.998
Ag 0.383 0.052 0.515
Ag 0.453 0.677 0.563
Ag 0.992 0.800 0.643
Hg 0.968 0.094 0.561
Cl 0.733 0.855 0.503
Cl 0.595 0.347 0.529
Cl 0.097 0.231 0.456
Cl 0.233 0.756 0.467
Cl 0.727 0.585 0.088
Cl 0.719 0.086 0.087
Cl 0.293 0.021 0.897
Cl 0.150 0.510 0.895
Cl 0.636 0.086 0.372
Cl 0.828 0.601 0.379
Cl 0.126 0.492 0.603
Cl 0.338 0.969 0.629
Cl 0.274 0.042 0.176
Cl 0.169 0.543 0.178
Cl 0.657 0.638 0.815
Cl 0.775 0.106 0.816
Cl 0.777 0.802 0.954
Cl 0.671 0.305 0.953
Cl 0.229 0.263 0.042
Cl 0.218 0.760 0.042
Cl 0.782 0.822 0.233
Cl 0.649 0.331 0.233
Cl 0.350 0.244 0.752
Cl 0.155 0.770 0.757
Cl 0.792 0.103 0.672
Cl 0.649 0.628 0.667
Cl 0.147 0.211 0.314
Cl 0.260 0.741 0.317
K has 7 Cl at 2.95–3.47 Å; Na has 6 Cl at 2.71–3.06 Å; Ca has 6 or 7 Cl at 2.66–2.98 Å; Ag has 5 or 6 Cl at 2.63–2.96 Å; Hg has 6 Cl at 2.76–3.29 Å.
By those neighbours, no two K share an anion; the Na polyhedra share corners with one another and form chains; the Ca polyhedra share corners and edges with one another and form sheets; the Ag polyhedra share corners, edges and faces with one another and form sheets; no two Hg share an anion. All the bonds between cations and anions together form a three-dimensional network.

A calculation below may use another cell or other axes, or relax the structure again.

## Charges and bonding of K2Na2Ca10Ag3HgCl28 in polymorph S56

It is one ordered structure, in space group P1.

Bader's analysis divides space at the surfaces across which the electron density has no gradient, so that each nucleus has a basin. The basins were found in the density of all electrons, rebuilt from the projector-augmented waves, with the weights of Yu and Trinkle in critic2. The smooth valence density was then added up in them, since a grid can't resolve the cusps at the nuclei.

The cell has 46 atoms, and these vectors in Å, which fix the axes x, y and z and all fractional coordinates: a₁ = (6.6945, 0.0000, 0.0000); a₂ = (0.0118, 7.3985, 0.0000); a₃ = (0.2246, 0.1059, 24.0893). The density is that of r²SCAN+rVV10 in VASP at 600 eV, on a 4×3×1 mesh of k-points, and is tabulated on a grid of 120×128×432 points. No Hubbard U is added. The spins are parallel, as in the relaxation, which need not be the lowest order.

```
       N       E                     dE             d eps       ncg     rms          rms(c)
DAV:   1     0.698088437354E+04    0.69809E+04   -0.19150E+05  7456   0.175E+03
DAV:   2     0.765454750987E+03   -0.62154E+04   -0.60267E+04  9864   0.799E+02
DAV:   3    -0.508758204491E+03   -0.12742E+04   -0.12346E+04 11744   0.382E+02
DAV:   4    -0.651725671621E+03   -0.14297E+03   -0.13692E+03 11472   0.150E+02
DAV:   5    -0.668291211326E+03   -0.16566E+02   -0.15960E+02 11888   0.442E+01
DAV:   6    -0.671158864084E+03   -0.28677E+01   -0.27799E+01 11608   0.148E+01    0.413E+01
DAV:   7    -0.519453400808E+03    0.15171E+03   -0.90100E+01  9832   0.376E+01    0.275E+01
DAV:   8    -0.513131771040E+03    0.63216E+01   -0.19073E+01 12448   0.149E+01    0.244E+01
DAV:   9    -0.510018453046E+03    0.31133E+01   -0.16334E+01 11240   0.134E+01    0.171E+01
DAV:  10    -0.510936096546E+03   -0.91764E+00   -0.67099E+00 11648   0.850E+00    0.642E+00
DAV:  11    -0.510402799376E+03    0.53330E+00   -0.20499E+00 11872   0.622E+00    0.274E+00
DAV:  12    -0.510395519550E+03    0.72798E-02   -0.41556E-01 12088   0.214E+00    0.133E+00
DAV:  13    -0.510388143548E+03    0.73760E-02   -0.23483E-02 11616   0.102E+00    0.783E-01
DAV:  14    -0.510378601708E+03    0.95418E-02   -0.17322E-02 10864   0.716E-01    0.330E-01
DAV:  15    -0.510374319947E+03    0.42818E-02   -0.85896E-03 11176   0.366E-01    0.239E-01
DAV:  16    -0.510371252278E+03    0.30677E-02   -0.51059E-03 11304   0.283E-01    0.171E-01
DAV:  17    -0.510369451590E+03    0.18007E-02   -0.26470E-03 11760   0.271E-01    0.115E-01
DAV:  18    -0.510368301213E+03    0.11504E-02   -0.17653E-03 11392   0.273E-01    0.562E-02
DAV:  19    -0.510368533821E+03   -0.23261E-03   -0.35801E-03 10272   0.146E-01    0.107E-01
DAV:  20    -0.510368532559E+03    0.12618E-05   -0.22388E-04  9112   0.601E-02    0.120E-01
DAV:  21    -0.510368525727E+03    0.68321E-05   -0.93455E-06  5488   0.169E-02
   1 F= -.51036853E+03 E0= -.51036853E+03  d E =-.238492E-13  mag=     0.9989
```

This is critic2's table, with the atoms in order of atomic number. Volumes are in bohr³, each of 0.14818 Å³. The last column has the valence electrons in each basin, and the columns cp, ncp and mult, which label the sites, aren't used. Nor are Pop and Lap, the sums of the whole density and its Laplacian, which the cusps spoil.

```
* Integrated atomic properties
# Integrable properties 1 to 4
# Id   cp   ncp   Name  Z   mult     Volume            Pop             Lap          electrons
  1    1    1      Na   11  --   6.04077660E+01  1.00977281E+01  1.07639735E-01  6.12638749E+00
  2    2    2      Na   11  --   6.15585210E+01  1.01590558E+01 -3.10690171E-02  6.12436418E+00
  3    3    3      Cl   17  --   1.86847807E+02  1.73525844E+01 -6.99968790E-02  7.64107527E+00
  4    4    4      Cl   17  --   2.04286126E+02  1.73490857E+01  8.13452128E-02  7.71180204E+00
  5    5    5      Cl   17  --   1.94721378E+02  1.74204856E+01  3.04117665E-02  7.70098500E+00
  6    6    6      Cl   17  --   1.94624702E+02  1.81265372E+01  1.06346579E-01  7.73993308E+00
  7    7    7      Cl   17  --   2.32686587E+02  1.82948435E+01 -1.43199187E-02  7.80779453E+00
  8    8    8      Cl   17  --   2.34059973E+02  1.78940161E+01 -2.09183793E-02  7.80973864E+00
  9    9    9      Cl   17  --   2.40583600E+02  1.75620071E+01  6.96543327E-02  7.80880011E+00
  10   10   10     Cl   17  --   2.44576461E+02  1.76861917E+01  5.75768547E-03  7.81009625E+00
  11   11   11     Cl   17  --   2.32069451E+02  1.81943154E+01  3.52840077E-02  7.80394047E+00
  12   12   12     Cl   17  --   2.27096327E+02  1.75701893E+01 -1.35004819E-01  7.81227027E+00
  13   13   13     Cl   17  --   2.07696227E+02  1.77563493E+01  8.02148666E-02  7.70915501E+00
  14   14   14     Cl   17  --   1.72644981E+02  1.75305297E+01 -3.80939635E-02  7.66989326E+00
  15   15   15     Cl   17  --   2.31966034E+02  1.77072315E+01 -5.63705449E-04  7.80363996E+00
  16   16   16     Cl   17  --   2.33513242E+02  1.76370604E+01  1.20883733E-02  7.80362866E+00
  17   17   17     Cl   17  --   2.24195129E+02  1.80640048E+01 -4.63772956E-02  7.81496109E+00
  18   18   18     Cl   17  --   2.20197298E+02  1.75861600E+01  4.04824370E-02  7.80734033E+00
  19   19   19     Cl   17  --   2.31010420E+02  1.75755993E+01  6.40353236E-03  7.80246375E+00
  20   20   20     Cl   17  --   2.32649851E+02  1.76052452E+01  1.25457912E-02  7.80368396E+00
  21   21   21     Cl   17  --   2.32846119E+02  1.74331864E+01  4.55957917E-03  7.80813908E+00
  22   22   22     Cl   17  --   2.35020985E+02  1.78027207E+01 -4.00357098E-02  7.80998365E+00
  23   23   23     Cl   17  --   2.40366821E+02  1.81630403E+01 -1.19127165E-01  7.80900620E+00
  24   24   24     Cl   17  --   2.44587112E+02  1.78058363E+01  6.57954616E-02  7.80795635E+00
  25   25   25     Cl   17  --   2.28323802E+02  1.80033594E+01 -1.40691320E-01  7.81637341E+00
  26   26   26     Cl   17  --   2.19015570E+02  1.74666121E+01 -6.44492888E-02  7.79119969E+00
  27   27   27     Cl   17  --   1.92724351E+02  1.76902543E+01 -2.68030059E-02  7.70964309E+00
  28   28   28     Cl   17  --   1.96828358E+02  1.78149963E+01 -1.84447094E-02  7.74211988E+00
  29   29   29     Cl   17  --   2.23659866E+02  1.78512344E+01 -1.57982897E-01  7.81085593E+00
  30   30   30     Cl   17  --   2.25280722E+02  1.82868190E+01  1.19876287E-01  7.81016302E+00
  31   31   31     K    19  --   1.38718716E+02  1.94428043E+01 -2.16303395E-02  8.14092197E+00
  32   32   32     K    19  --   1.34791773E+02  1.77810762E+01 -3.82864807E-02  8.14925876E+00
  33   33   33     Ca   20  --   9.28450675E+01  1.80082545E+01  6.26115169E-02  8.38349625E+00
  34   34   34     Ca   20  --   8.93253246E+01  1.85851707E+01  2.42599957E-03  8.40122397E+00
  35   35   35     Ca   20  --   9.07240950E+01  1.93950090E+01  1.68106129E-01  8.39469454E+00
  36   36   36     Ca   20  --   9.10858519E+01  1.80006789E+01 -6.95395788E-03  8.39052696E+00
  37   37   37     Ca   20  --   9.14650731E+01  1.78067342E+01  2.02172186E-03  8.38864077E+00
  38   38   38     Ca   20  --   8.92084069E+01  1.79045634E+01 -3.90391409E-03  8.40203319E+00
  39   39   39     Ca   20  --   9.06304976E+01  1.84351783E+01  5.01943390E-02  8.39496165E+00
  40   40   40     Ca   20  --   9.13138813E+01  1.81800294E+01  1.67513009E-02  8.38924180E+00
  41   41   41     Ca   20  --   9.13433972E+01  1.86078116E+01 -7.33888024E-03  8.38894734E+00
  42   42   42     Ca   20  --   9.13304313E+01  1.82142776E+01 -2.16884310E-02  8.38952069E+00
  43   43   43     Ag   47  --   1.31387365E+02  4.48904052E+01  4.95332769E-02  1.84142081E+01
  44   44   44     Ag   47  --   1.29305558E+02  4.48815832E+01 -6.12967639E-02  1.84071759E+01
  45   45   45     Ag   47  --   1.33756151E+02  4.52152517E+01  4.40159941E-03  1.84119418E+01
  46   46   46     Hg   80  --   1.68303394E+02  7.87547160E+01 -4.94746897E-02  1.95258125E+01
------------------------------------------------------------------------------------------------
  Sum                            8.05158057E+03  9.51590824E+02 -5.71401607E-11  4.05000000E+02
```

critic2 took 19.4 s, reading the grids included, with 16 threads (AMD EPYC).

The basins hold 405.000 of the cell's 405 valence electrons, and fill 1193.12 of its 1193.12 Å³. An atom's charge is the valence count that the calculation gives it, less the electrons N in its basin. Its radius is that of a sphere of the basin's volume.

The moments are sums of VASP's spin density in soft-edged spheres round the atoms, as large as can be without overlapping (radii Hg 1.25 Å). They miss the spin between the spheres, so they can lie below VASP's projected moments.

| Site | Atoms | Fractional position | Valence | N | Charge (e) | Volume (Å³) | Radius (Å) | Moment in a sphere (μB) |
| --- | --- | --- | --- | --- | --- | --- | --- | --- |
| K1 | 1 | 0.426 0.446 0.401 | 9 | 8.141 | +0.859 | 20.56 | 1.70 | 0.00 |
| K2 | 1 | 0.947 0.410 0.736 | 9 | 8.149 | +0.851 | 19.97 | 1.68 | 0.00 |
| Na1 | 1 | 0.466 0.315 0.640 | 7 | 6.126 | +0.874 | 8.95 | 1.29 | 0.00 |
| Na2 | 1 | 0.932 0.534 0.500 | 7 | 6.124 | +0.876 | 9.12 | 1.30 | 0.00 |
| Ca1 | 1 | 0.995 0.937 0.392 | 10 | 8.383 | +1.617 | 13.76 | 1.49 | 0.00 |
| Ca2 | 1 | 0.982 0.826 0.857 | 10 | 8.401 | +1.599 | 13.24 | 1.47 | 0.00 |
| Ca3 | 1 | 0.477 0.329 0.854 | 10 | 8.395 | +1.605 | 13.44 | 1.48 | 0.00 |
| Ca4 | 1 | 0.464 0.341 0.133 | 10 | 8.390 | +1.610 | 13.50 | 1.48 | 0.00 |
| Ca5 | 1 | 0.978 0.839 0.133 | 10 | 8.389 | +1.611 | 13.55 | 1.48 | 0.00 |
| Ca6 | 1 | 0.471 0.022 0.274 | 10 | 8.402 | +1.598 | 13.22 | 1.47 | 0.00 |
| Ca7 | 1 | 0.965 0.516 0.277 | 10 | 8.395 | +1.605 | 13.43 | 1.47 | 0.00 |
| Ca8 | 1 | 0.527 0.906 0.735 | 10 | 8.389 | +1.611 | 13.53 | 1.48 | 0.00 |
| Ca9 | 1 | 0.481 0.006 0.998 | 10 | 8.389 | +1.611 | 13.54 | 1.48 | 0.00 |
| Ca10 | 1 | 0.966 0.504 0.998 | 10 | 8.389 | +1.611 | 13.53 | 1.48 | 0.00 |
| Ag1 | 1 | 0.383 0.052 0.515 | 19 | 18.414 | +0.586 | 19.47 | 1.67 | +0.03 |
| Ag2 | 1 | 0.453 0.677 0.563 | 19 | 18.407 | +0.593 | 19.16 | 1.66 | +0.01 |
| Ag3 | 1 | 0.992 0.800 0.643 | 19 | 18.412 | +0.588 | 19.82 | 1.68 | +0.03 |
| Hg | 1 | 0.968 0.094 0.561 | 20 | 19.526 | +0.474 | 24.94 | 1.81 | +0.27 |
| Cl1 | 1 | 0.733 0.855 0.503 | 7 | 7.641 | -0.641 | 27.69 | 1.88 | +0.09 |
| Cl2 | 1 | 0.595 0.347 0.529 | 7 | 7.712 | -0.712 | 30.27 | 1.93 | +0.02 |
| Cl3 | 1 | 0.097 0.231 0.456 | 7 | 7.701 | -0.701 | 28.85 | 1.90 | +0.08 |
| Cl4 | 1 | 0.233 0.756 0.467 | 7 | 7.740 | -0.740 | 28.84 | 1.90 | +0.01 |
| Cl5 | 1 | 0.727 0.585 0.088 | 7 | 7.808 | -0.808 | 34.48 | 2.02 | 0.00 |
| Cl6 | 1 | 0.719 0.086 0.087 | 7 | 7.810 | -0.810 | 34.68 | 2.02 | 0.00 |
| Cl7 | 1 | 0.293 0.021 0.897 | 7 | 7.809 | -0.809 | 35.65 | 2.04 | 0.00 |
| Cl8 | 1 | 0.150 0.510 0.895 | 7 | 7.810 | -0.810 | 36.24 | 2.05 | 0.00 |
| Cl9 | 1 | 0.636 0.086 0.372 | 7 | 7.804 | -0.804 | 34.39 | 2.02 | 0.00 |
| Cl10 | 1 | 0.828 0.601 0.379 | 7 | 7.812 | -0.812 | 33.65 | 2.00 | 0.00 |
| Cl11 | 1 | 0.126 0.492 0.603 | 7 | 7.709 | -0.709 | 30.78 | 1.94 | +0.03 |
| Cl12 | 1 | 0.338 0.969 0.629 | 7 | 7.670 | -0.670 | 25.58 | 1.83 | +0.06 |
| Cl13 | 1 | 0.274 0.042 0.176 | 7 | 7.804 | -0.804 | 34.37 | 2.02 | 0.00 |
| Cl14 | 1 | 0.169 0.543 0.178 | 7 | 7.804 | -0.804 | 34.60 | 2.02 | 0.00 |
| Cl15 | 1 | 0.657 0.638 0.815 | 7 | 7.815 | -0.815 | 33.22 | 1.99 | 0.00 |
| Cl16 | 1 | 0.775 0.106 0.816 | 7 | 7.807 | -0.807 | 32.63 | 1.98 | 0.00 |
| Cl17 | 1 | 0.777 0.802 0.954 | 7 | 7.803 | -0.803 | 34.23 | 2.01 | 0.00 |
| Cl18 | 1 | 0.671 0.305 0.953 | 7 | 7.804 | -0.804 | 34.48 | 2.02 | 0.00 |
| Cl19 | 1 | 0.229 0.263 0.042 | 7 | 7.808 | -0.808 | 34.50 | 2.02 | 0.00 |
| Cl20 | 1 | 0.218 0.760 0.042 | 7 | 7.810 | -0.810 | 34.83 | 2.03 | 0.00 |
| Cl21 | 1 | 0.782 0.822 0.233 | 7 | 7.809 | -0.809 | 35.62 | 2.04 | 0.00 |
| Cl22 | 1 | 0.649 0.331 0.233 | 7 | 7.808 | -0.808 | 36.24 | 2.05 | 0.00 |
| Cl23 | 1 | 0.350 0.244 0.752 | 7 | 7.816 | -0.816 | 33.83 | 2.01 | 0.00 |
| Cl24 | 1 | 0.155 0.770 0.757 | 7 | 7.791 | -0.791 | 32.45 | 1.98 | 0.00 |
| Cl25 | 1 | 0.792 0.103 0.672 | 7 | 7.710 | -0.710 | 28.56 | 1.90 | +0.07 |
| Cl26 | 1 | 0.649 0.628 0.667 | 7 | 7.742 | -0.742 | 29.17 | 1.91 | 0.00 |
| Cl27 | 1 | 0.147 0.211 0.314 | 7 | 7.811 | -0.811 | 33.14 | 1.99 | 0.00 |
| Cl28 | 1 | 0.260 0.741 0.317 | 7 | 7.810 | -0.810 | 33.38 | 2.00 | 0.00 |

For an error bar the charges were found again in r²SCAN with lighter settings: 500 eV, a 2×2×1 mesh, a grid of 96×108×360 points and no rVV10.

```
* Integrated atomic properties
# Integrable properties 1 to 4
# Id   cp   ncp   Name  Z   mult     Volume            Pop             Lap          electrons
  1    1    1      Na   11  --   6.06198166E+01  1.01198628E+01 -4.27896147E-02  6.12581119E+00
  2    2    2      Na   11  --   6.17066851E+01  1.00023830E+01 -4.54625370E-02  6.12326671E+00
  3    3    3      Cl   17  --   1.86386849E+02  1.71729834E+01  3.07011036E-02  7.63853110E+00
  4    4    4      Cl   17  --   2.04079342E+02  1.72558361E+01 -7.91537429E-02  7.70878241E+00
  5    5    5      Cl   17  --   1.94747507E+02  1.80385150E+01  2.33678246E-01  7.70144306E+00
  6    6    6      Cl   17  --   1.94468432E+02  1.74666030E+01 -2.60656085E-01  7.74120630E+00
  7    7    7      Cl   17  --   2.32591119E+02  1.78299623E+01 -9.56262434E-03  7.80728547E+00
  8    8    8      Cl   17  --   2.33958563E+02  1.75862116E+01 -2.39100070E-03  7.80925176E+00
  9    9    9      Cl   17  --   2.40500403E+02  1.83382785E+01 -2.92804855E-02  7.80899812E+00
  10   10   10     Cl   17  --   2.44511966E+02  1.78597068E+01  2.93917586E-02  7.81036305E+00
  11   11   11     Cl   17  --   2.31926273E+02  1.86651119E+01  5.22675947E-02  7.80492092E+00
  12   12   12     Cl   17  --   2.27024236E+02  1.75220527E+01 -2.86135949E-01  7.81350573E+00
  13   13   13     Cl   17  --   2.07336242E+02  1.94685757E+01 -1.49286392E-01  7.70048901E+00
  14   14   14     Cl   17  --   1.72562577E+02  1.70723955E+01  1.11192601E-01  7.67445686E+00
  15   15   15     Cl   17  --   2.31973005E+02  1.74315666E+01  4.47934200E-02  7.80359610E+00
  16   16   16     Cl   17  --   2.33479653E+02  1.77981366E+01 -3.65575407E-02  7.80358254E+00
  17   17   17     Cl   17  --   2.24070465E+02  1.80935630E+01 -7.89090505E-02  7.81581946E+00
  18   18   18     Cl   17  --   2.20089442E+02  1.73548424E+01  4.36352166E-01  7.80793790E+00
  19   19   19     Cl   17  --   2.31016144E+02  1.71592081E+01  3.09601875E-02  7.80242833E+00
  20   20   20     Cl   17  --   2.32627007E+02  1.77799331E+01  1.75306615E-02  7.80364217E+00
  21   21   21     Cl   17  --   2.32738769E+02  1.76887529E+01 -1.92821271E-02  7.80760867E+00
  22   22   22     Cl   17  --   2.34923111E+02  1.90123610E+01 -2.24557310E-02  7.80950739E+00
  23   23   23     Cl   17  --   2.40299773E+02  1.88493724E+01 -2.03146403E-01  7.80924111E+00
  24   24   24     Cl   17  --   2.44510594E+02  1.76670298E+01  2.32279189E-01  7.80817487E+00
  25   25   25     Cl   17  --   2.28262638E+02  1.72552033E+01  2.23905994E-02  7.81752350E+00
  26   26   26     Cl   17  --   2.18867905E+02  1.79211331E+01 -1.62616230E-02  7.79123163E+00
  27   27   27     Cl   17  --   1.92418641E+02  2.04247715E+01 -2.79012016E-01  7.70745472E+00
  28   28   28     Cl   17  --   1.96729180E+02  1.79384945E+01  1.46280380E-01  7.74398261E+00
  29   29   29     Cl   17  --   2.23519846E+02  1.82389353E+01 -1.58351644E-01  7.81163581E+00
  30   30   30     Cl   17  --   2.25145604E+02  2.09470707E+01  2.35048479E-01  7.81081438E+00
  31   31   31     K    19  --   1.38819882E+02  1.84524293E+01  1.06421988E-01  8.13988162E+00
  32   32   32     K    19  --   1.34910856E+02  1.85803050E+01  3.41705663E-05  8.14806535E+00
  33   33   33     Ca   20  --   9.31038732E+01  1.79036246E+01  1.96124071E-01  8.38360144E+00
  34   34   34     Ca   20  --   8.94806390E+01  1.79242645E+01  7.04989634E-03  8.40159328E+00
  35   35   35     Ca   20  --   9.09546801E+01  1.76012575E+01  2.33828331E-02  8.39526847E+00
  36   36   36     Ca   20  --   9.12087345E+01  1.79572139E+01 -1.63280907E-02  8.39050840E+00
  37   37   37     Ca   20  --   9.15824800E+01  1.86978187E+01 -3.26870642E-02  8.38857179E+00
  38   38   38     Ca   20  --   8.93580291E+01  1.80361862E+01  2.74641024E-02  8.40250174E+00
  39   39   39     Ca   20  --   9.08856087E+01  1.77531400E+01  4.67855747E-02  8.39564217E+00
  40   40   40     Ca   20  --   9.15349352E+01  1.78082651E+01  9.57526706E-03  8.38950427E+00
  41   41   41     Ca   20  --   9.14605469E+01  1.81933545E+01 -3.38287750E-02  8.38886219E+00
  42   42   42     Ca   20  --   9.14511780E+01  1.77185440E+01 -2.15023413E-03  8.38945786E+00
  43   43   43     Ag   47  --   1.31477979E+02  4.46187866E+01  1.63436388E-01  1.84137640E+01
  44   44   44     Ag   47  --   1.29616538E+02  4.47061452E+01 -5.96717490E-02  1.84080843E+01
  45   45   45     Ag   47  --   1.34031924E+02  4.46271465E+01  1.42426300E-03  1.84124241E+01
  46   46   46     Hg   80  --   1.68610905E+02  9.87010787E+01 -3.41204463E-01  1.95297758E+01
------------------------------------------------------------------------------------------------
  Sum                            8.05158057E+03  9.75238413E+02 -9.97341099E-12  4.05000000E+02
```

critic2 took 14.2 s, reading the grids included, with 16 threads (AMD EPYC).

The error bar is the size of the change in each element's mean. It covers the settings, but neither the functional nor the choice of how to divide space.

| Element | First run (e) | Lighter settings (e) | ± |
| --- | --- | --- | --- |
| K | +0.855 | +0.856 | 0.001 |
| Na | +0.875 | +0.875 | 0.001 |
| Ca | +1.608 | +1.607 | 0.000 |
| Ag | +0.589 | +0.589 | 0.000 |
| Hg | +0.474 | +0.470 | 0.004 |
| Cl | -0.778 | -0.778 | 0.000 |

Hirshfeld's rule divides space otherwise. It shares the density at each point among the atoms in proportion to their free, neutral densities, and usually gives smaller charges. Here it was applied to the smooth valence density of the first run.

```
* Integrated atomic properties
# Integrable properties 1 to 4
# Id   cp   ncp   Name  Z   mult     Volume            Pop             Lap          electrons
  1    1    1      Na   11  --   1.36740963E+02  1.08235339E+01  1.56447677E+00  6.84868041E+00
  2    2    2      Na   11  --   1.39735842E+02  1.08867454E+01  1.59098818E+00  6.84844082E+00
  3    3    3      Cl   17  --   1.44990039E+02  1.68756111E+01 -9.09192399E-01  7.16717044E+00
  4    4    4      Cl   17  --   1.53494936E+02  1.68472848E+01 -9.41061301E-01  7.21301716E+00
  5    5    5      Cl   17  --   1.47869421E+02  1.68920205E+01 -1.07879112E+00  7.17702897E+00
  6    6    6      Cl   17  --   1.46621028E+02  1.75801631E+01 -1.08726677E+00  7.19837648E+00
  7    7    7      Cl   17  --   1.58063464E+02  1.76268125E+01 -1.51100932E+00  7.14605987E+00
  8    8    8      Cl   17  --   1.58537070E+02  1.72255096E+01 -1.51125140E+00  7.14740750E+00
  9    9    9      Cl   17  --   1.60295446E+02  1.68864054E+01 -1.52535388E+00  7.14057022E+00
  10   10   10     Cl   17  --   1.61598587E+02  1.70059251E+01 -1.53573029E+00  7.13733718E+00
  11   11   11     Cl   17  --   1.63104554E+02  1.75831326E+01 -1.35946413E+00  7.19945943E+00
  12   12   12     Cl   17  --   1.58518615E+02  1.69346000E+01 -1.40757648E+00  7.18365801E+00
  13   13   13     Cl   17  --   1.55396567E+02  1.72591686E+01 -9.47570016E-01  7.21486956E+00
  14   14   14     Cl   17  --   1.35611602E+02  1.70231454E+01 -9.50935582E-01  7.16667007E+00
  15   15   15     Cl   17  --   1.58064972E+02  1.70461206E+01 -1.48792711E+00  7.14967454E+00
  16   16   16     Cl   17  --   1.58769735E+02  1.69755530E+01 -1.49046896E+00  7.14924701E+00
  17   17   17     Cl   17  --   1.54119927E+02  1.73860531E+01 -1.53790289E+00  7.14468413E+00
  18   18   18     Cl   17  --   1.53192654E+02  1.69198917E+01 -1.49729967E+00  7.14891016E+00
  19   19   19     Cl   17  --   1.57714794E+02  1.69150667E+01 -1.48400741E+00  7.14902253E+00
  20   20   20     Cl   17  --   1.58225016E+02  1.69442129E+01 -1.48851966E+00  7.14967829E+00
  21   21   21     Cl   17  --   1.58035684E+02  1.67654849E+01 -1.50188286E+00  7.14671202E+00
  22   22   22     Cl   17  --   1.58893866E+02  1.71344587E+01 -1.50947973E+00  7.14786324E+00
  23   23   23     Cl   17  --   1.59960059E+02  1.74847732E+01 -1.53714583E+00  7.13832967E+00
  24   24   24     Cl   17  --   1.61909491E+02  1.71296689E+01 -1.52666225E+00  7.13946885E+00
  25   25   25     Cl   17  --   1.58402038E+02  1.73606510E+01 -1.41867328E+00  7.18043490E+00
  26   26   26     Cl   17  --   1.54104064E+02  1.68465449E+01 -1.36229237E+00  7.17768688E+00
  27   27   27     Cl   17  --   1.47406542E+02  1.71685201E+01 -1.06398183E+00  7.19254789E+00
  28   28   28     Cl   17  --   1.47007314E+02  1.72615039E+01 -1.10588885E+00  7.19339625E+00
  29   29   29     Cl   17  --   1.53890884E+02  1.71782404E+01 -1.52573389E+00  7.14571305E+00
  30   30   30     Cl   17  --   1.55236004E+02  1.76147416E+01 -1.51897237E+00  7.14612167E+00
  31   31   31     K    19  --   2.24108421E+02  2.01112336E+01  1.67834970E+00  8.80170333E+00
  32   32   32     K    19  --   2.15764644E+02  1.84482662E+01  1.65930004E+00  8.80868794E+00
  33   33   33     Ca   20  --   2.19512085E+02  1.93623686E+01  3.09798577E+00  9.72315789E+00
  34   34   34     Ca   20  --   2.33692919E+02  1.99188163E+01  2.96439210E+00  9.71985028E+00
  35   35   35     Ca   20  --   2.37475470E+02  2.07181506E+01  2.95089316E+00  9.70306724E+00
  36   36   36     Ca   20  --   2.40929165E+02  1.93274141E+01  2.98682339E+00  9.70374704E+00
  37   37   37     Ca   20  --   2.41983204E+02  1.91323544E+01  2.99189508E+00  9.70083902E+00
  38   38   38     Ca   20  --   2.35072442E+02  1.92396611E+01  2.97003085E+00  9.72175174E+00
  39   39   39     Ca   20  --   2.37975914E+02  1.97596313E+01  2.95919394E+00  9.70432410E+00
  40   40   40     Ca   20  --   2.11719895E+02  1.95436854E+01  3.13013093E+00  9.73815713E+00
  41   41   41     Ca   20  --   2.41648390E+02  1.99340470E+01  2.98572053E+00  9.70186232E+00
  42   42   42     Ca   20  --   2.41330859E+02  1.95394498E+01  2.98346371E+00  9.70134524E+00
  43   43   43     Ag   47  --   1.57634035E+02  4.52473386E+01  4.00178517E-01  1.87680909E+01
  44   44   44     Ag   47  --   1.56987740E+02  4.52475212E+01  4.11171284E-01  1.87701355E+01
  45   45   45     Ag   47  --   1.59766237E+02  4.55668845E+01  3.37217683E-01  1.87605586E+01
  46   46   46     Hg   80  --   1.80467973E+02  7.89124580E+01  1.59830023E-01  1.96844844E+01
------------------------------------------------------------------------------------------------
  Sum                            8.05158057E+03  9.51590824E+02  3.54876045E-10  4.05000000E+02
```

critic2 took 30.7 s, reading the grids included, with 16 threads (AMD EPYC).

| Element | Valence | Mean N | Hirshfeld charge (e) | Bader charge (e) |
| --- | --- | --- | --- | --- |
| K | 9 | 8.805 | +0.195 | +0.855 |
| Na | 7 | 6.849 | +0.151 | +0.875 |
| Ca | 10 | 9.712 | +0.288 | +1.608 |
| Ag | 19 | 18.766 | +0.234 | +0.589 |
| Hg | 20 | 19.684 | +0.316 | +0.474 |
| Cl | 7 | 7.164 | -0.164 | -0.778 |

The nominal charges are oxidation states that were assumed with the composition, and not calculated, so they need not be this structure's. Against them the mean Bader charges are K +0.85 for +1 (85%), Na +0.87 for +1 (87%), Ca +1.61 for +2 (80%), Ag +0.59 for +1 (59%), Hg +0.47 for +1 (47%) and Cl -0.78 for -1 (78%).

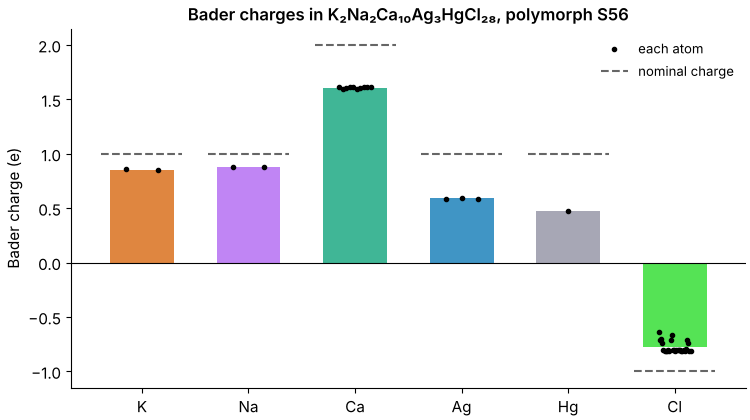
The Bader charge of each atom (dots) and each element's mean (bars), with the assumed nominal charges (dashed).

Neighbours are pairs with no third atom in the sphere that they span, and within 1.2 times either atom's nearest distance, with each distance scaled by the two covalent radii. A contact with under a fifth of the density of the densest one between the same elements is left out, as is one whose line dips twice. Along each pair's straight line the density of all electrons was interpolated, and its least value found. That lies close to the bond critical point of an unbent bond. It is low where closed shells touch, and higher where electrons are shared. Its place divides the distance into two radii.

| Pair | Distance (Å) | In the cell | Least density (e/Å³) | First radius (Å) | Second radius (Å) |
| --- | --- | --- | --- | --- | --- |
| Ag3–Cl11 | 2.634 | 1 | 0.299 | 1.29 | 1.34 |
| Ag1–Cl2 | 2.635 | 1 | 0.295 | 1.29 | 1.34 |
| Ag3–Cl12 | 2.656 | 1 | 0.285 | 1.30 | 1.35 |
| Ag3–Cl26 | 2.678 | 1 | 0.272 | 1.31 | 1.37 |
| Ag1–Cl4 | 2.682 | 1 | 0.268 | 1.31 | 1.37 |
| Ag2–Cl1 | 2.694 | 1 | 0.262 | 1.32 | 1.37 |
| Ag3–Cl25 | 2.697 | 1 | 0.260 | 1.32 | 1.38 |
| Ag1–Cl3 | 2.740 | 1 | 0.240 | 1.34 | 1.40 |
| Ag2–Cl2 | 2.743 | 1 | 0.239 | 1.34 | 1.40 |
| Ag2–Cl11 | 2.751 | 1 | 0.237 | 1.35 | 1.40 |
| Ag1–Cl1 | 2.767 | 1 | 0.225 | 1.36 | 1.41 |
| Ag2–Cl12 | 2.788 | 1 | 0.217 | 1.37 | 1.42 |
| Ag2–Cl4 | 2.815 | 1 | 0.203 | 1.38 | 1.44 |
| Ag1–Cl12 | 2.818 | 1 | 0.204 | 1.38 | 1.44 |
| Ag2–Cl26 | 2.849 | 1 | 0.193 | 1.40 | 1.45 |
| Ag3–Cl24 | 2.958 | 1 | 0.152 | 1.45 | 1.51 |
| Hg–Cl1 | 2.757 | 1 | 0.275 | 1.38 | 1.38 |
| Hg–Cl3 | 2.860 | 1 | 0.227 | 1.43 | 1.43 |
| Hg–Cl25 | 2.914 | 1 | 0.202 | 1.46 | 1.46 |
| Ag3–Hg | 2.936 | 1 | 0.202 | 1.41 | 1.53 |
| Ag1–Hg | 3.000 | 1 | 0.179 | 1.44 | 1.56 |
| Ca6–Cl9 | 2.662 | 1 | 0.227 | 1.22 | 1.44 |
| Ca2–Cl16 | 2.679 | 1 | 0.214 | 1.23 | 1.45 |
| Ca7–Cl10 | 2.685 | 1 | 0.216 | 1.24 | 1.45 |
| Ca1–Cl9 | 2.692 | 1 | 0.211 | 1.24 | 1.45 |
| Ca3–Cl23 | 2.694 | 1 | 0.211 | 1.24 | 1.45 |
| Ca5–Cl13 | 2.698 | 1 | 0.203 | 1.24 | 1.46 |
| Ca2–Cl24 | 2.700 | 1 | 0.207 | 1.24 | 1.46 |
| Ca9–Cl17 | 2.701 | 1 | 0.201 | 1.24 | 1.46 |
| Ca4–Cl14 | 2.702 | 1 | 0.202 | 1.24 | 1.46 |
| Ca6–Cl28 | 2.703 | 1 | 0.203 | 1.24 | 1.46 |
| Ca10–Cl18 | 2.706 | 1 | 0.200 | 1.24 | 1.46 |
| Ca2–Cl17 | 2.716 | 1 | 0.197 | 1.25 | 1.47 |
| Ca7–Cl27 | 2.718 | 1 | 0.196 | 1.25 | 1.47 |
| Ca3–Cl18 | 2.723 | 1 | 0.194 | 1.25 | 1.47 |
| Ca10–Cl19 | 2.726 | 1 | 0.191 | 1.25 | 1.47 |
| Ca2–Cl7 | 2.727 | 1 | 0.190 | 1.25 | 1.47 |
| Ca4–Cl5 | 2.732 | 1 | 0.188 | 1.26 | 1.48 |
| Ca4–Cl22 | 2.732 | 1 | 0.191 | 1.26 | 1.48 |
| Ca6–Cl21 | 2.733 | 1 | 0.187 | 1.26 | 1.48 |
| Ca6–Cl13 | 2.734 | 1 | 0.189 | 1.26 | 1.48 |
| Ca7–Cl14 | 2.735 | 1 | 0.189 | 1.26 | 1.48 |
| Ca5–Cl21 | 2.736 | 1 | 0.189 | 1.26 | 1.48 |
| Ca8–Cl25 | 2.736 | 1 | 0.192 | 1.26 | 1.48 |
| Ca8–Cl24 | 2.737 | 1 | 0.189 | 1.26 | 1.48 |
| Ca3–Cl8 | 2.739 | 1 | 0.185 | 1.26 | 1.48 |
| Ca9–Cl20 | 2.740 | 1 | 0.186 | 1.26 | 1.48 |
| Ca3–Cl16 | 2.741 | 1 | 0.186 | 1.26 | 1.48 |
| Ca7–Cl22 | 2.742 | 1 | 0.183 | 1.26 | 1.48 |
| Ca4–Cl13 | 2.747 | 1 | 0.184 | 1.26 | 1.48 |
| Ca5–Cl6 | 2.747 | 1 | 0.183 | 1.26 | 1.48 |
| Ca2–Cl8 | 2.748 | 1 | 0.184 | 1.26 | 1.48 |
| Ca9–Cl7 | 2.748 | 1 | 0.184 | 1.26 | 1.48 |
| Ca6–Cl27 | 2.749 | 1 | 0.183 | 1.26 | 1.48 |
| Ca10–Cl5 | 2.749 | 1 | 0.185 | 1.26 | 1.48 |
| Ca1–Cl3 | 2.750 | 1 | 0.184 | 1.27 | 1.49 |
| Ca3–Cl15 | 2.750 | 1 | 0.182 | 1.27 | 1.49 |
| Ca10–Cl17 | 2.750 | 1 | 0.183 | 1.27 | 1.49 |
| Ca1–Cl10 | 2.751 | 1 | 0.186 | 1.27 | 1.49 |
| Ca9–Cl19 | 2.751 | 1 | 0.182 | 1.27 | 1.49 |
| Ca1–Cl4 | 2.756 | 1 | 0.183 | 1.27 | 1.49 |
| Ca6–Cl22 | 2.756 | 1 | 0.180 | 1.27 | 1.49 |
| Ca5–Cl14 | 2.757 | 1 | 0.180 | 1.27 | 1.49 |
| Ca5–Cl5 | 2.759 | 1 | 0.179 | 1.27 | 1.49 |
| Ca9–Cl6 | 2.760 | 1 | 0.180 | 1.27 | 1.49 |
| Ca8–Cl26 | 2.761 | 1 | 0.182 | 1.27 | 1.49 |
| Ca4–Cl19 | 2.762 | 1 | 0.179 | 1.27 | 1.49 |
| Ca10–Cl20 | 2.762 | 1 | 0.178 | 1.27 | 1.49 |
| Ca9–Cl18 | 2.763 | 1 | 0.178 | 1.27 | 1.49 |
| Ca10–Cl8 | 2.763 | 1 | 0.177 | 1.27 | 1.49 |
| Ca7–Cl28 | 2.765 | 1 | 0.176 | 1.27 | 1.49 |
| Ca4–Cl6 | 2.768 | 1 | 0.176 | 1.27 | 1.49 |
| Ca5–Cl20 | 2.772 | 1 | 0.175 | 1.28 | 1.50 |
| Ca7–Cl21 | 2.779 | 1 | 0.171 | 1.28 | 1.50 |
| Ca2–Cl15 | 2.780 | 1 | 0.171 | 1.28 | 1.50 |
| Ca3–Cl7 | 2.780 | 1 | 0.171 | 1.28 | 1.50 |
| Ca8–Cl23 | 2.796 | 1 | 0.168 | 1.29 | 1.51 |
| Ca8–Cl15 | 2.895 | 1 | 0.131 | 1.30 | 1.59 |
| Ca8–Cl12 | 2.899 | 1 | 0.130 | 1.30 | 1.59 |
| Ca1–Cl28 | 2.915 | 1 | 0.128 | 1.31 | 1.60 |
| Ca1–Cl27 | 2.926 | 1 | 0.122 | 1.32 | 1.61 |
| Ca8–Cl16 | 2.976 | 1 | 0.111 | 1.34 | 1.64 |
| Ca1–Cl1 | 3.246 | 1 | 0.059 | 1.46 | 1.79 |
| Ag1–Ag2 | 3.034 | 1 | 0.135 | 1.52 | 1.52 |
| Na1–Cl26 | 2.709 | 1 | 0.099 | 1.11 | 1.60 |
| Na1–Cl12 | 2.709 | 1 | 0.100 | 1.11 | 1.60 |
| Na2–Cl4 | 2.716 | 1 | 0.100 | 1.11 | 1.60 |
| Na2–Cl3 | 2.720 | 1 | 0.096 | 1.12 | 1.60 |
| Na2–Cl1 | 2.727 | 1 | 0.097 | 1.12 | 1.61 |
| Na2–Cl2 | 2.728 | 1 | 0.096 | 1.12 | 1.61 |
| Na1–Cl11 | 2.774 | 1 | 0.088 | 1.14 | 1.64 |
| Na1–Cl2 | 2.797 | 1 | 0.084 | 1.15 | 1.65 |
| Na1–Cl25 | 2.803 | 1 | 0.081 | 1.15 | 1.65 |
| Na2–Cl11 | 2.823 | 1 | 0.078 | 1.16 | 1.67 |
| Na1–Cl23 | 2.848 | 1 | 0.072 | 1.17 | 1.68 |
| Na2–Cl10 | 3.058 | 1 | 0.045 | 1.22 | 1.83 |
| K2–Cl25 | 2.950 | 1 | 0.119 | 1.39 | 1.56 |
| K1–Cl10 | 2.976 | 1 | 0.112 | 1.40 | 1.58 |
| K2–Cl23 | 2.991 | 1 | 0.108 | 1.41 | 1.59 |
| K1–Cl3 | 3.009 | 1 | 0.104 | 1.41 | 1.59 |
| K2–Cl24 | 3.045 | 1 | 0.097 | 1.43 | 1.61 |
| K2–Cl26 | 3.069 | 1 | 0.094 | 1.44 | 1.63 |
| K1–Cl4 | 3.078 | 1 | 0.091 | 1.45 | 1.63 |
| K1–Cl9 | 3.087 | 1 | 0.088 | 1.45 | 1.64 |
| K2–Cl16 | 3.168 | 1 | 0.074 | 1.49 | 1.68 |
| K1–Cl28 | 3.182 | 1 | 0.072 | 1.50 | 1.69 |
| K2–Cl15 | 3.184 | 1 | 0.074 | 1.50 | 1.69 |
| K1–Cl27 | 3.312 | 1 | 0.056 | 1.56 | 1.76 |
| K1–Cl2 | 3.386 | 1 | 0.047 | 1.56 | 1.83 |
| K2–Cl11 | 3.467 | 1 | 0.041 | 1.59 | 1.87 |
| Na1–Ca8 | 3.811 | 1 | 0.035 | 1.41 | 2.40 |
| Na1–Ag2 | 3.251 | 1 | 0.040 | 1.30 | 1.95 |
| Na1–Ag1 | 3.628 | 1 | 0.032 | 1.41 | 2.21 |
| Na2–Ag2 | 3.691 | 1 | 0.034 | 1.40 | 2.29 |
| K2–Ag3 | 3.658 | 1 | 0.033 | 1.72 | 1.94 |
| K1–Ag1 | 4.012 | 1 | 0.025 | 1.81 | 2.21 |
| Na2–Hg | 3.571 | 1 | 0.029 | 1.39 | 2.18 |
| K2–Na1 | 4.057 | 1 | 0.026 | 1.95 | 2.11 |
| K1–Na2 | 4.221 | 1 | 0.016 | 2.07 | 2.15 |

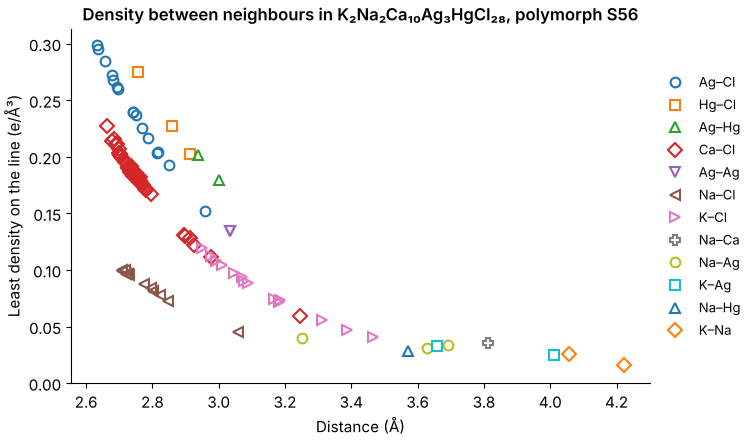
The least electron density on the straight line between each pair of neighbours, against their distance.

This is the density in e/Å³ along the densest contact of each pair of elements, against the share of the way from the first atom to the second.

| Share | Ag–Cl, 2.63 Å | Hg–Cl, 2.76 Å | Ag–Hg, 2.94 Å | Ca–Cl, 2.66 Å | Ag–Ag, 3.03 Å | Na–Cl, 2.71 Å | K–Cl, 2.95 Å | Na–Ca, 3.81 Å | Na–Ag, 3.25 Å | K–Ag, 3.66 Å | Na–Hg, 3.57 Å | K–Na, 4.06 Å |
| --- | --- | --- | --- | --- | --- | --- | --- | --- | --- | --- | --- | --- |
| 0.15 | 17.3 | 22.5 | 14.4 | 6.1 | 13.6 | 7.3 | 4.37 | 2 | 3.87 | 3.36 | 2.65 | 2.75 |
| 0.20 | 9.83 | 9.83 | 6.83 | 4.16 | 6.09 | 2.52 | 2.94 | 0.458 | 1.08 | 1.65 | 0.658 | 1.12 |
| 0.25 | 4.47 | 4.27 | 2.76 | 2.29 | 2.37 | 0.877 | 1.6 | 0.122 | 0.316 | 0.667 | 0.178 | 0.393 |
| 0.30 | 1.95 | 1.88 | 1.16 | 1.12 | 0.964 | 0.326 | 0.775 | 0.0488 | 0.106 | 0.254 | 0.0593 | 0.136 |
| 0.35 | 0.901 | 0.899 | 0.544 | 0.54 | 0.439 | 0.146 | 0.366 | 0.0359 | 0.0504 | 0.101 | 0.0322 | 0.0547 |
| 0.40 | 0.478 | 0.487 | 0.303 | 0.298 | 0.236 | 0.101 | 0.186 | 0.0357 | 0.0399 | 0.0476 | 0.0286 | 0.0315 |
| 0.45 | 0.324 | 0.318 | 0.216 | 0.229 | 0.157 | 0.114 | 0.124 | 0.038 | 0.0445 | 0.0332 | 0.0333 | 0.0263 |
| 0.50 | 0.302 | 0.275 | 0.204 | 0.253 | 0.135 | 0.166 | 0.128 | 0.0401 | 0.0588 | 0.0354 | 0.0452 | 0.026 |
| 0.55 | 0.365 | 0.314 | 0.254 | 0.345 | 0.157 | 0.262 | 0.182 | 0.0422 | 0.0887 | 0.0493 | 0.0701 | 0.0264 |
| 0.60 | 0.514 | 0.434 | 0.391 | 0.514 | 0.237 | 0.424 | 0.298 | 0.0474 | 0.152 | 0.0822 | 0.123 | 0.0264 |
| 0.65 | 0.769 | 0.661 | 0.702 | 0.781 | 0.442 | 0.685 | 0.506 | 0.068 | 0.295 | 0.159 | 0.241 | 0.0273 |
| 0.70 | 1.15 | 1.02 | 1.43 | 1.17 | 0.97 | 1.07 | 0.851 | 0.148 | 0.666 | 0.353 | 0.529 | 0.0352 |
| 0.75 | 1.62 | 1.51 | 3.25 | 1.65 | 2.37 | 1.58 | 1.35 | 0.436 | 1.69 | 0.931 | 1.3 | 0.0817 |
| 0.80 | 2.1 | 2 | 7.87 | 2.12 | 6.09 | 2.07 | 1.91 | 1.34 | 4.66 | 2.79 | 3.66 | 0.317 |
| 0.85 | 4.22 | 3.54 | 18.7 | 4.08 | 13.6 | 3.8 | 2.91 | 3.55 | 11.8 | 8.55 | 10.7 | 1.49 |

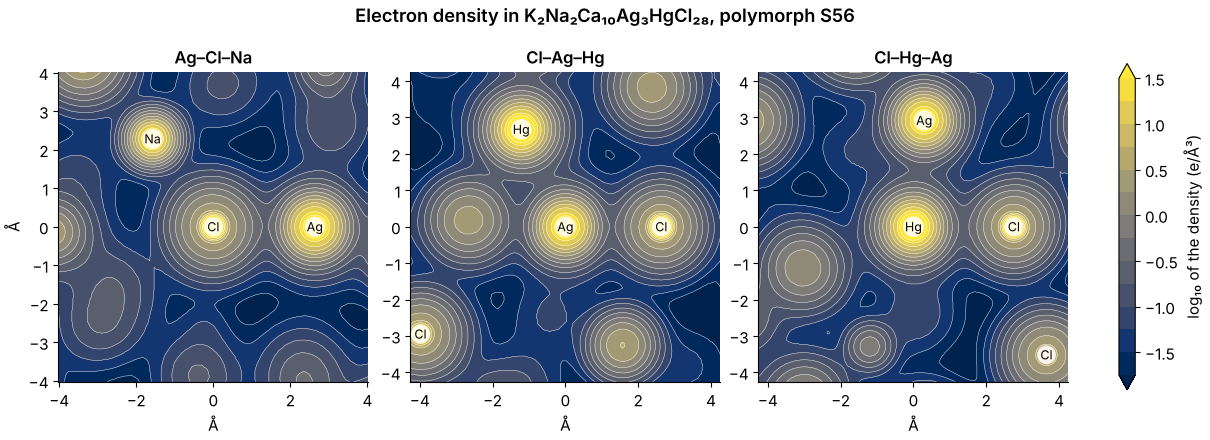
The density of all electrons in planes through Ag–Cl–Na, Cl–Ag–Hg and Cl–Hg–Ag, with contours a quarter of a decade apart. Atoms within 0.35 Å of a plane are labelled.

The electron localisation function, ELF, is near 1 where electrons pair, 0.5 in a uniform gas, and near 0 between closed shells. It was found from the smooth valence orbitals, as the mean of the two spins', on a grid of 40×48×144 points, so it is only qualitative near a nucleus, and means nothing inside the cores. These are its values along the same lines.

| Share | Ag–Cl | Hg–Cl | Ag–Hg | Ca–Cl | Ag–Ag | Na–Cl | K–Cl | Na–Ca | Na–Ag | K–Ag | Na–Hg | K–Na |
| --- | --- | --- | --- | --- | --- | --- | --- | --- | --- | --- | --- | --- |
| 0.25 | 0.58 | 0.55 | 0.52 | 0.85 | 0.50 | 0.34 | 0.87 | 0.06 | 0.23 | 0.81 | 0.13 | 0.70 |
| 0.30 | 0.46 | 0.45 | 0.39 | 0.76 | 0.36 | 0.17 | 0.80 | 0.01 | 0.04 | 0.58 | 0.01 | 0.28 |
| 0.35 | 0.29 | 0.34 | 0.26 | 0.43 | 0.23 | 0.04 | 0.53 | 0.01 | 0.01 | 0.17 | 0.01 | 0.04 |
| 0.40 | 0.16 | 0.23 | 0.17 | 0.12 | 0.15 | 0.01 | 0.15 | 0.02 | 0.01 | 0.03 | 0.01 | 0.01 |
| 0.45 | 0.11 | 0.15 | 0.12 | 0.08 | 0.10 | 0.12 | 0.04 | 0.02 | 0.03 | 0.01 | 0.03 | 0.01 |
| 0.50 | 0.17 | 0.17 | 0.14 | 0.26 | 0.07 | 0.44 | 0.08 | 0.03 | 0.06 | 0.02 | 0.06 | 0.02 |
| 0.55 | 0.40 | 0.34 | 0.22 | 0.59 | 0.10 | 0.73 | 0.36 | 0.02 | 0.09 | 0.05 | 0.12 | 0.02 |
| 0.60 | 0.69 | 0.62 | 0.29 | 0.80 | 0.15 | 0.83 | 0.72 | 0.02 | 0.14 | 0.09 | 0.19 | 0.02 |
| 0.65 | 0.83 | 0.80 | 0.35 | 0.86 | 0.23 | 0.87 | 0.85 | 0.02 | 0.20 | 0.15 | 0.26 | 0.01 |
| 0.70 | 0.86 | 0.86 | 0.43 | 0.88 | 0.36 | 0.89 | 0.89 | 0.11 | 0.31 | 0.23 | 0.33 | 0.01 |
| 0.75 | 0.85 | 0.86 | 0.51 | 0.86 | 0.50 | 0.88 | 0.89 | 0.54 | 0.46 | 0.36 | 0.42 | 0.03 |

| Pair | Mean ELF where the density is least |
| --- | --- |
| Ag–Cl | 0.11 |
| Hg–Cl | 0.15 |
| Ag–Hg | 0.12 |
| Ca–Cl | 0.08 |
| Ag–Ag | 0.07 |
| Na–Cl | 0.02 |
| K–Cl | 0.03 |
| Na–Ca | 0.01 |
| Na–Ag | 0.01 |
| K–Ag | 0.01 |
| Na–Hg | 0.01 |
| K–Na | 0.01 |

Its maxima above 0.6 that lie over 0.45 Å from every nucleus mark bonding pairs, lone pairs, or the closed outer shell of an anion or a cation. One this close to a heavy atom can lie inside its core. In a void with almost no density the function is unreliable. Those over 0.5 Å beyond the nearest atom's covalent radius aren't listed. This is the highest beside each site.

| Nearest site | ELF | Fractional position | Distance (Å) | Next nearest | Its distance (Å) |
| --- | --- | --- | --- | --- | --- |
| Cl25 | 0.90 | 0.875 0.167 0.688 | 0.82 | K2 | 2.21 |
| Cl4 | 0.90 | 0.325 0.708 0.451 | 0.80 | K1 | 2.39 |
| Cl16 | 0.89 | 0.850 0.167 0.799 | 0.79 | K2 | 2.43 |
| Cl28 | 0.89 | 0.325 0.667 0.333 | 0.81 | K1 | 2.40 |
| Cl6 | 0.89 | 0.800 0.146 0.069 | 0.82 | Ca9 | 2.95 |
| Cl10 | 0.89 | 0.725 0.562 0.389 | 0.79 | K1 | 2.20 |
| Cl5 | 0.89 | 0.650 0.646 0.069 | 0.82 | Ca10 | 2.91 |
| Cl20 | 0.89 | 0.300 0.708 0.056 | 0.75 | Ca9 | 2.86 |
| Cl19 | 0.89 | 0.150 0.188 0.056 | 0.82 | Ca9 | 2.93 |
| Cl11 | 0.89 | 0.050 0.479 0.576 | 0.83 | Na2 | 2.04 |
| Cl26 | 0.89 | 0.700 0.542 0.681 | 0.80 | K2 | 2.35 |
| Cl3 | 0.89 | 0.050 0.146 0.438 | 0.83 | Ca1 | 1.93 |
| Cl23 | 0.89 | 0.225 0.250 0.750 | 0.84 | K2 | 2.23 |
| Cl1 | 0.89 | 0.750 0.875 0.472 | 0.77 | Ca1 | 2.56 |
| Cl24 | 0.89 | 0.150 0.667 0.750 | 0.78 | K2 | 2.36 |
| Cl9 | 0.89 | 0.625 0.188 0.382 | 0.79 | K1 | 2.37 |
| Cl27 | 0.89 | 0.075 0.146 0.333 | 0.81 | Ca1 | 2.16 |
| Cl2 | 0.89 | 0.700 0.354 0.514 | 0.79 | Na2 | 2.07 |
| Cl8 | 0.89 | 0.075 0.438 0.882 | 0.80 | Ca3 | 2.88 |
| Cl15 | 0.89 | 0.600 0.688 0.792 | 0.77 | Ca8 | 2.17 |
| Cl12 | 0.89 | 0.350 0.083 0.632 | 0.85 | Na1 | 1.89 |
| Cl14 | 0.89 | 0.125 0.625 0.160 | 0.81 | Ca5 | 1.97 |
| Cl18 | 0.89 | 0.625 0.229 0.972 | 0.79 | Ca9 | 2.00 |
| Cl22 | 0.89 | 0.600 0.250 0.250 | 0.79 | Ca6 | 1.98 |
| Cl13 | 0.89 | 0.325 0.125 0.160 | 0.80 | Ca4 | 1.96 |
| Cl21 | 0.89 | 0.800 0.729 0.250 | 0.80 | Ca7 | 2.03 |
| Cl7 | 0.89 | 0.375 0.958 0.882 | 0.80 | Ca2 | 2.88 |
| Cl17 | 0.89 | 0.825 0.729 0.972 | 0.76 | Ca10 | 2.01 |
| K2 | 0.88 | 0.000 0.375 0.715 | 0.67 | Cl25 | 2.67 |
| K1 | 0.88 | 0.325 0.458 0.403 | 0.68 | Cl3 | 2.60 |
| Ca1 | 0.87 | 0.925 0.938 0.410 | 0.63 | Cl9 | 2.40 |
| Ca8 | 0.87 | 0.475 0.917 0.715 | 0.60 | Cl12 | 2.31 |
| Ca2 | 0.87 | 0.925 0.771 0.847 | 0.60 | Cl15 | 2.20 |
| Ca9 | 0.87 | 0.550 0.042 0.986 | 0.60 | Cl18 | 2.25 |
| Ca10 | 0.87 | 0.900 0.542 0.986 | 0.60 | Cl17 | 2.23 |
| Ca7 | 0.87 | 0.050 0.521 0.285 | 0.60 | Cl28 | 2.29 |
| Ca5 | 0.87 | 0.000 0.875 0.111 | 0.61 | Cl20 | 2.36 |
| Ca4 | 0.87 | 0.400 0.292 0.139 | 0.58 | Cl13 | 2.21 |
| Ca6 | 0.87 | 0.425 0.083 0.285 | 0.60 | Cl27 | 2.20 |
| Ca3 | 0.87 | 0.450 0.250 0.854 | 0.61 | Cl7 | 2.24 |
| Ag3 | 0.63 | 0.050 0.833 0.632 | 0.53 | Cl12 | 2.18 |
| Ag1 | 0.63 | 0.450 0.021 0.521 | 0.52 | Cl1 | 2.29 |
| Ag2 | 0.63 | 0.425 0.729 0.576 | 0.53 | Cl12 | 2.26 |
| Hg | 0.60 | 0.925 0.042 0.556 | 0.50 | Cl1 | 2.28 |

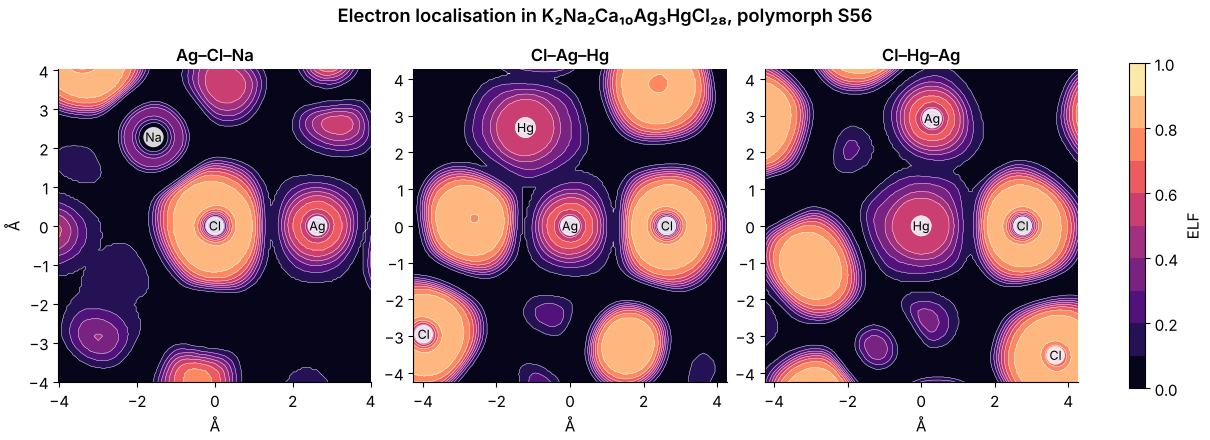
The electron localisation function of the valence electrons in planes through Ag–Cl–Na, Cl–Ag–Hg and Cl–Hg–Ag. Atoms within 0.35 Å of a plane are labelled, and values inside their cores mean nothing. Any specks or ragged edges where the density is low are numerical noise.

VASP averages an electron's electrostatic energy in the smooth density over a small sphere round each nucleus. Between atoms of one element, a lower energy tends to bind the core electrons more tightly. It isn't a core level, which also feels exchange and correlation, and the true shape of the atom's own shells inside its sphere. So calculated core levels can split by more or less. These are VASP's values in eV, with the atoms in order of atomic number.

```
 average (electrostatic) potential at core
       1 -50.4439       2 -50.4090       3-150.5721       4-150.4483       5-150.5614
       6-150.4018       7-150.7491       8-150.7307       9-150.7674      10-150.8416
      11-150.0996      12-150.2420      13-150.3834      14-150.6844      15-150.6167
      16-150.6363      17-150.7177      18-150.6382      19-150.6975      20-150.7021
      21-150.7627      22-150.7484      23-150.6845      24-150.6883      25-150.4134
      26-150.5059      27-150.4665      28-150.4308      29-150.5306      30-150.5545
      31 -82.6923      32 -82.7591      33-101.0005      34-100.9889      35-101.1055
      36-101.1314      37-101.1529      38-100.8040      39-100.9672      40-101.0630
      41-101.1885      42-101.1984      43 -95.3794      44 -95.0801      45 -95.3708
      46 -97.1816
```

| Site | Energy at the core (eV) | Below the element's mean (eV) | Madelung potential of the Bader charges (V) | Of the nominal charges (V) |
| --- | --- | --- | --- | --- |
| K1 | -82.692 | -0.03 | -7.85 | -9.96 |
| K2 | -82.759 | +0.03 | -7.21 | -8.78 |
| Na1 | -50.444 | +0.02 | -8.40 | -10.02 |
| Na2 | -50.409 | -0.02 | -8.71 | -10.64 |
| Ca1 | -101.001 | -0.06 | -12.97 | -16.62 |
| Ca2 | -100.989 | -0.07 | -12.25 | -15.25 |
| Ca3 | -101.106 | +0.05 | -12.29 | -15.29 |
| Ca4 | -101.131 | +0.07 | -12.37 | -15.38 |
| Ca5 | -101.153 | +0.09 | -12.37 | -15.37 |
| Ca6 | -100.804 | -0.26 | -12.68 | -16.10 |
| Ca7 | -100.967 | -0.09 | -12.69 | -16.11 |
| Ca8 | -101.063 | 0.00 | -12.49 | -15.70 |
| Ca9 | -101.189 | +0.13 | -12.25 | -15.13 |
| Ca10 | -101.198 | +0.14 | -12.24 | -15.11 |
| Ag1 | -95.379 | +0.10 | -6.43 | -9.25 |
| Ag2 | -95.080 | -0.20 | -6.60 | -9.70 |
| Ag3 | -95.371 | +0.09 | -6.24 | -8.90 |
| Hg | -97.182 | 0.00 | -4.94 | -8.01 |
| Cl1 | -150.572 | -0.01 | +4.31 | +7.44 |
| Cl2 | -150.448 | -0.13 | +4.87 | +7.24 |
| Cl3 | -150.561 | -0.02 | +5.41 | +7.68 |
| Cl4 | -150.402 | -0.18 | +5.83 | +7.93 |
| Cl5 | -150.749 | +0.17 | +8.01 | +9.95 |
| Cl6 | -150.731 | +0.15 | +7.99 | +9.91 |
| Cl7 | -150.767 | +0.19 | +8.12 | +10.14 |
| Cl8 | -150.842 | +0.26 | +8.16 | +10.15 |
| Cl9 | -150.100 | -0.48 | +6.49 | +7.63 |
| Cl10 | -150.242 | -0.34 | +6.80 | +7.68 |
| Cl11 | -150.383 | -0.20 | +5.02 | +7.68 |
| Cl12 | -150.684 | +0.10 | +5.44 | +8.96 |
| Cl13 | -150.617 | +0.04 | +7.88 | +9.73 |
| Cl14 | -150.636 | +0.06 | +7.84 | +9.66 |
| Cl15 | -150.718 | +0.14 | +8.00 | +9.81 |
| Cl16 | -150.638 | +0.06 | +7.89 | +9.71 |
| Cl17 | -150.697 | +0.12 | +8.08 | +10.15 |
| Cl18 | -150.702 | +0.12 | +8.04 | +10.07 |
| Cl19 | -150.763 | +0.18 | +8.06 | +10.05 |
| Cl20 | -150.748 | +0.17 | +8.04 | +10.00 |
| Cl21 | -150.685 | +0.10 | +7.88 | +9.59 |
| Cl22 | -150.688 | +0.11 | +7.79 | +9.47 |
| Cl23 | -150.413 | -0.17 | +7.40 | +8.83 |
| Cl24 | -150.506 | -0.08 | +7.16 | +9.15 |
| Cl25 | -150.466 | -0.11 | +5.76 | +8.37 |
| Cl26 | -150.431 | -0.15 | +6.05 | +8.36 |
| Cl27 | -150.531 | -0.05 | +7.41 | +8.73 |
| Cl28 | -150.554 | -0.03 | +7.52 | +8.87 |

The Madelung potentials are Ewald sums over point charges at the other nuclei. A higher one binds electrons more tightly, but it leaves out the atom's own charge and the shapes of its neighbours, so it need not follow small shifts. Their energy, E = ½ Σ qV, is -4.31 eV per atom with the Bader charges and -6.96 with the nominal ones.

## Thermal expansion and heat capacity of polymorph S56

The phonons here are calculated in the learned interatomic potential that was used for the structure search.

A harmonic crystal doesn't expand. A real one does because its frequencies change with strain, so that straining it can lower the phonons' free energy at the cost of some elastic energy. Two routes are taken. The first expands to first order about the static structure, which gives every direction. The second finds the least of the free energy over several volumes, which also gives the bulk modulus against temperature, but it keeps the static shape of the cell at each volume. Neither includes the change of frequency that the phonons' own amplitudes bring.

### Polymorph S56

The structure (P1, 46 atoms) was taken from DFT and relaxed again in the learned potential, since phonons need a structure at rest in the forces that are used. Its volume went from 25.937 to 26.031 Å³ per atom, a change of 0.4%, and the furthest that an atom moved within the cell was 0.111 Å. The conventional cell is then a = 6.707, b = 7.406 and c = 24.109 Å, with α = 89.8°, β = 89.6° and γ = 89.9°.

The force constants come from moving each of the 46 atoms of the primitive cell by ±0.02 Å along three axes, in a supercell of 1702 atoms whose shortest repeat is 36.7 Å. On a mesh of 12×10×4 wave vectors, which avoids Γ, the frequencies reach 9.75 THz and average 4.38 THz. The lowest is 0.12 THz, so none is imaginary.

The mesh's modes are spread as follows, per atom of the crystal. Each mode is divided among the elements by their shares of its kinetic energy.

| Frequency (THz) | All | Na | Cl | K | Ca | Ag | Hg |
| --- | --- | --- | --- | --- | --- | --- | --- |
| 0.00 to 0.32 | 0.0012 | 0.0000 | 0.0005 | 0.0000 | 0.0002 | 0.0002 | 0.0002 |
| 0.32 to 0.65 | 0.0328 | 0.0005 | 0.0069 | 0.0006 | 0.0019 | 0.0104 | 0.0126 |
| 0.65 to 0.97 | 0.0718 | 0.0008 | 0.0157 | 0.0015 | 0.0041 | 0.0258 | 0.0239 |
| 0.97 to 1.30 | 0.1042 | 0.0018 | 0.0448 | 0.0037 | 0.0093 | 0.0371 | 0.0075 |
| 1.30 to 1.62 | 0.1553 | 0.0024 | 0.0852 | 0.0056 | 0.0169 | 0.0371 | 0.0081 |
| 1.62 to 1.95 | 0.1553 | 0.0029 | 0.0943 | 0.0083 | 0.0213 | 0.0246 | 0.0039 |
| 1.95 to 2.27 | 0.1536 | 0.0058 | 0.0978 | 0.0111 | 0.0213 | 0.0151 | 0.0025 |
| 2.27 to 2.60 | 0.1465 | 0.0060 | 0.0955 | 0.0108 | 0.0233 | 0.0096 | 0.0013 |
| 2.60 to 2.92 | 0.1463 | 0.0043 | 0.0993 | 0.0088 | 0.0273 | 0.0057 | 0.0008 |
| 2.92 to 3.25 | 0.1515 | 0.0045 | 0.1029 | 0.0094 | 0.0301 | 0.0041 | 0.0005 |
| 3.25 to 3.57 | 0.1244 | 0.0040 | 0.0849 | 0.0076 | 0.0244 | 0.0030 | 0.0004 |
| 3.57 to 3.90 | 0.1138 | 0.0047 | 0.0773 | 0.0079 | 0.0208 | 0.0025 | 0.0004 |
| 3.90 to 4.22 | 0.1166 | 0.0095 | 0.0765 | 0.0084 | 0.0187 | 0.0031 | 0.0004 |
| 4.22 to 4.55 | 0.1189 | 0.0084 | 0.0799 | 0.0084 | 0.0189 | 0.0029 | 0.0005 |
| 4.55 to 4.87 | 0.1407 | 0.0108 | 0.0991 | 0.0088 | 0.0185 | 0.0029 | 0.0007 |
| 4.87 to 5.20 | 0.1495 | 0.0083 | 0.1130 | 0.0073 | 0.0175 | 0.0030 | 0.0004 |
| 5.20 to 5.52 | 0.1257 | 0.0096 | 0.0918 | 0.0051 | 0.0162 | 0.0026 | 0.0003 |
| 5.52 to 5.85 | 0.1108 | 0.0090 | 0.0791 | 0.0054 | 0.0147 | 0.0023 | 0.0002 |
| 5.85 to 6.17 | 0.0979 | 0.0071 | 0.0687 | 0.0038 | 0.0163 | 0.0018 | 0.0002 |
| 6.17 to 6.50 | 0.1082 | 0.0080 | 0.0729 | 0.0048 | 0.0215 | 0.0009 | 0.0001 |
| 6.50 to 6.82 | 0.1220 | 0.0115 | 0.0620 | 0.0012 | 0.0470 | 0.0003 | 0.0000 |
| 6.82 to 7.15 | 0.1467 | 0.0072 | 0.0733 | 0.0007 | 0.0651 | 0.0003 | 0.0001 |
| 7.15 to 7.47 | 0.1233 | 0.0018 | 0.0619 | 0.0004 | 0.0591 | 0.0001 | 0.0000 |
| 7.47 to 7.80 | 0.0952 | 0.0006 | 0.0497 | 0.0002 | 0.0446 | 0.0001 | 0.0000 |
| 7.80 to 8.12 | 0.0733 | 0.0003 | 0.0378 | 0.0002 | 0.0349 | 0.0000 | 0.0000 |
| 8.12 to 8.45 | 0.0531 | 0.0003 | 0.0266 | 0.0002 | 0.0260 | 0.0000 | 0.0000 |
| 8.45 to 8.77 | 0.0330 | 0.0002 | 0.0156 | 0.0001 | 0.0170 | 0.0000 | 0.0000 |
| 8.77 to 9.10 | 0.0158 | 0.0001 | 0.0073 | 0.0001 | 0.0083 | 0.0000 | 0.0000 |
| 9.10 to 9.42 | 0.0086 | 0.0000 | 0.0039 | 0.0000 | 0.0047 | 0.0000 | 0.0000 |
| 9.42 to 9.75 | 0.0041 | 0.0000 | 0.0018 | 0.0000 | 0.0023 | 0.0000 | 0.0000 |

#### Heat capacity and entropy

With x = hν/kT, a mode adds k·x²eˣ/(eˣ − 1)² to the heat capacity, k[x/(eˣ − 1) − ln(1 − e⁻ˣ)] to the entropy, and hν/2 + kT ln(1 − e⁻ˣ) to the free energy. These are averaged over the mesh, and given per atom. The mean square frequency is 24.07 THz², which corresponds to a Debye temperature of (h/k)·√(5⟨ν²⟩/3) = 304 K.

| T (K) | Free energy (meV) | Energy (meV) | Entropy (k) | Cv (k) | Cv (J/(g K)) |
| --- | --- | --- | --- | --- | --- |
| 0 | 27.14 | 27.14 | 0.0000 | 0.0000 | 0.0000 |
| 30 | 26.89 | 27.68 | 0.3088 | 0.5803 | 0.1087 |
| 40 | 26.53 | 28.31 | 0.5143 | 0.8601 | 0.1611 |
| 50 | 26.00 | 29.16 | 0.7351 | 1.1254 | 0.2108 |
| 75 | 23.80 | 32.22 | 1.3023 | 1.6814 | 0.3150 |
| 100 | 20.40 | 36.28 | 1.8427 | 2.0679 | 0.3874 |
| 125 | 15.90 | 41.03 | 2.3335 | 2.3233 | 0.4352 |
| 150 | 10.39 | 46.23 | 2.7731 | 2.4932 | 0.4670 |
| 200 | −3.23 | 57.45 | 3.5208 | 2.6909 | 0.5041 |
| 250 | −19.76 | 69.29 | 4.1335 | 2.7942 | 0.5234 |
| 300 | −38.71 | 81.47 | 4.6486 | 2.8539 | 0.5346 |
| 350 | −59.72 | 93.85 | 5.0916 | 2.8912 | 0.5416 |
| 400 | −82.51 | 106.36 | 5.4794 | 2.9159 | 0.5462 |
| 450 | −106.87 | 118.97 | 5.8239 | 2.9332 | 0.5494 |
| 500 | −132.64 | 131.63 | 6.1336 | 2.9456 | 0.5518 |
| 600 | −187.89 | 157.09 | 6.6722 | 2.9620 | 0.5549 |
| 700 | −247.40 | 182.66 | 7.1296 | 2.9720 | 0.5567 |
| 800 | −310.59 | 208.31 | 7.5269 | 2.9785 | 0.5579 |
| 900 | −376.99 | 233.99 | 7.8780 | 2.9830 | 0.5588 |
| 1000 | −446.26 | 259.71 | 8.1925 | 2.9862 | 0.5594 |

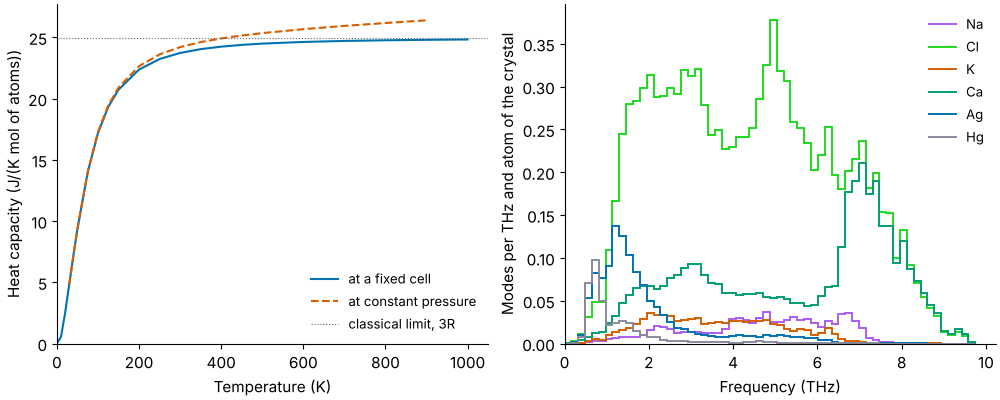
The lattice's heat capacity in S56 (left), and the density of the phonons from which it comes, divided among the elements by their shares of each mode's kinetic energy (right). The curve at constant pressure ends before the strain from warming passes 1.7% in the mean or 3% in one direction.

#### Stiffness

The cell was strained by ±0.6% in each of the six Voigt directions, with shears as engineering strains, and its atoms were relaxed each time. x, y and z are the Cartesian axes in which the conventional cell's unit vectors are a = (1.000, 0.000, −0.001), b = (0.001, 1.000, 0.000), c = (0.008, 0.004, 1.000). Stresses are in GPa, and positive in tension.

| Strain | xx | yy | zz | yz | xz | xy | Energy (meV/atom) | Largest shift (Å) |
| --- | --- | --- | --- | --- | --- | --- | --- | --- |
| +xx | 0.256 | 0.160 | 0.144 | 0.001 | 0.002 | −0.001 | 0.128 | 0.029 |
| −xx | −0.264 | −0.171 | −0.155 | −0.005 | −0.004 | −0.001 | 0.129 | 0.020 |
| +yy | 0.162 | 0.269 | 0.133 | 0.006 | 0.004 | 0.002 | 0.134 | 0.037 |
| −yy | −0.171 | −0.274 | −0.137 | −0.010 | −0.004 | −0.004 | 0.136 | 0.043 |
| +zz | 0.142 | 0.130 | 0.215 | −0.001 | 0.006 | −0.005 | 0.111 | 0.102 |
| −zz | −0.153 | −0.136 | −0.237 | −0.001 | −0.002 | 0.004 | 0.117 | 0.072 |
| +yz | 0.001 | 0.005 | 0.000 | 0.060 | −0.001 | 0.000 | 0.032 | 0.022 |
| −yz | −0.006 | −0.010 | −0.005 | −0.063 | −0.001 | −0.001 | 0.033 | 0.011 |
| +xz | 0.004 | 0.004 | 0.004 | 0.001 | 0.065 | 0.003 | 0.034 | 0.018 |
| −xz | −0.005 | −0.005 | −0.005 | −0.001 | −0.066 | −0.003 | 0.035 | 0.018 |
| +xy | 0.000 | 0.002 | −0.002 | 0.001 | 0.003 | 0.091 | 0.047 | 0.011 |
| −xy | −0.002 | −0.005 | 0.002 | −0.002 | −0.004 | −0.091 | 0.047 | 0.012 |

Each column of the stiffness is the difference between two such stresses over 0.012. So C₁₁ = (0.256 − (−0.264))/0.012 = 43.4 GPa. Making the matrix symmetric and giving it the relaxed structure's symmetry changes no entry by more than 0.3 GPa.

| C (GPa) | xx | yy | zz | yz | xz | xy |
| --- | --- | --- | --- | --- | --- | --- |
| xx | 43.4 | 27.7 | 24.7 | 0.6 | 0.6 | 0.1 |
| yy | 27.7 | 45.3 | 22.3 | 1.3 | 0.7 | 0.5 |
| zz | 24.7 | 22.3 | 37.7 | 0.2 | 0.8 | −0.6 |
| yz | 0.6 | 1.3 | 0.2 | 10.3 | 0.1 | 0.2 |
| xz | 0.6 | 0.7 | 0.8 | 0.1 | 10.9 | 0.6 |
| xy | 0.1 | 0.5 | −0.6 | 0.2 | 0.6 | 15.1 |

Its least eigenvalue is 10.2 GPa, so it resists every strain. Its inverse is the compliance S, and one over the sum of S's upper left nine entries is the static bulk modulus under even pressure, 30.1 GPa.

#### Grüneisen parameters

The force constants were calculated again in each of the twelve strained cells. A mode with eigenvector e and angular frequency ω then has γᵢ = −⟨e|∂D/∂εᵢ|e⟩/(2ω²) = −∂ln ω/∂εᵢ, where D is the dynamical matrix, and its volume parameter is the mean of γ along x, y and z. The optical modes at Γ are these. Modes within 0.005 THz share their mean. No separate long-range electric term is added to the phonons, so the splitting of longitudinal from transverse optical modes is missing at Γ and rough near it.

| Mode | THz | Mostly | γ xx | γ yy | γ zz | γ volume |
| --- | --- | --- | --- | --- | --- | --- |
| 4 | 0.49 | Ag 44% | 6.90 | 3.52 | 5.82 | 5.41 |
| 5 | 0.64 | Hg 44% | 4.23 | 6.44 | −6.15 | 1.50 |
| 6 | 0.72 | Cl 41% | 3.48 | 7.16 | −1.88 | 2.92 |
| 7 | 0.79 | Cl 50% | 0.70 | 0.35 | 0.63 | 0.56 |
| 8 | 0.89 | Cl 40% | 0.27 | 2.27 | −0.77 | 0.59 |
| 9 | 0.97 | Cl 52% | 0.62 | 1.53 | −3.57 | −0.47 |
| 10 | 1.00 | Cl 44% | 1.13 | 1.00 | −2.18 | −0.01 |
| 11 | 1.04 | Cl 74% | −5.25 | −6.39 | −2.18 | −4.60 |
| 12 | 1.09 | Cl 85% | −3.14 | −4.92 | −0.53 | −2.86 |
| 13 | 1.20 | Ag 36% | −0.11 | 0.35 | 2.83 | 1.03 |
| 14 | 1.31 | Ag 57% | 0.99 | 0.96 | −1.01 | 0.31 |
| 15 | 1.40 | Ag 49% | 0.90 | −0.45 | 2.00 | 0.82 |
| 16 | 1.41 | Ag 43% | 0.90 | 0.22 | 2.55 | 1.22 |
| 17 | 1.50 | Cl 44% | 0.71 | 0.60 | 2.49 | 1.27 |
| 18 | 1.54 | Cl 59% | 1.14 | 0.17 | 2.11 | 1.14 |
| 19 | 1.56 | Cl 48% | 0.25 | 0.90 | 0.80 | 0.65 |
| 20 | 1.64 | Cl 62% | 0.32 | 0.10 | 2.81 | 1.08 |
| 21 | 1.74 | Cl 58% | 0.34 | 0.34 | 0.62 | 0.43 |
| 22 | 1.74 | Cl 49% | 0.63 | 1.10 | 0.37 | 0.70 |
| 23 | 1.86 | Cl 52% | 0.60 | 0.47 | 2.22 | 1.10 |
| 24 | 1.92 | Cl 67% | 0.79 | 1.20 | 1.76 | 1.25 |
| 25 | 1.97 | Cl 70% | 1.84 | 1.71 | 4.74 | 2.76 |
| 26 | 1.98 | Cl 60% | 0.59 | −0.18 | 1.75 | 0.72 |
| 27 | 2.08 | Cl 67% | 1.27 | 0.80 | 1.35 | 1.14 |
| 28 | 2.15 | Cl 67% | −0.40 | −0.35 | 0.64 | −0.04 |
| 29 | 2.21 | Cl 52% | −0.05 | 0.22 | 1.44 | 0.54 |
| 30 | 2.24 | Cl 70% | 0.33 | 0.80 | 0.77 | 0.63 |
| 31 | 2.27 | Cl 71% | 0.38 | 0.42 | 1.14 | 0.65 |
| 32 | 2.32 | Cl 46% | 0.91 | −0.15 | 3.09 | 1.28 |
| 33 | 2.37 | Cl 69% | 2.04 | 1.26 | 2.69 | 2.00 |
| 34 | 2.44 | Cl 59% | 0.37 | 0.38 | 1.14 | 0.63 |
| 35 | 2.49 | Cl 67% | 0.10 | −0.15 | 0.92 | 0.29 |
| 36 | 2.55 | Cl 65% | 0.78 | 0.26 | 0.26 | 0.43 |
| 37 | 2.58 | Cl 77% | 0.52 | 1.60 | 1.17 | 1.10 |
| 38 | 2.61 | Cl 73% | 0.94 | 1.21 | 0.52 | 0.89 |
| 39 | 2.64 | Cl 58% | 0.59 | 1.83 | 0.74 | 1.05 |
| 40 | 2.70 | Cl 60% | 0.61 | 1.06 | 1.54 | 1.07 |
| 41 | 2.71 | Cl 73% | 0.29 | 0.95 | 0.12 | 0.45 |
| 42 | 2.80 | Cl 75% | −0.21 | −0.49 | 0.87 | 0.06 |
| 43 | 2.82 | Cl 71% | 0.64 | 2.00 | 0.17 | 0.93 |
| 44 | 2.88 | Cl 64% | 0.42 | 0.28 | 1.26 | 0.66 |
| 45 | 2.90 | Cl 58% | 0.69 | 1.15 | 0.53 | 0.79 |
| 46 | 2.98 | Cl 76% | 1.07 | 0.98 | 1.94 | 1.33 |
| 47 | 3.00 | Cl 66% | 0.12 | 1.14 | 0.26 | 0.51 |
| 48 | 3.04 | Cl 70% | 0.66 | 1.06 | 0.92 | 0.88 |
| 49 | 3.08 | Cl 72% | 1.12 | 1.13 | 0.86 | 1.04 |
| 50 | 3.09 | Cl 66% | 0.79 | 0.91 | 0.91 | 0.87 |
| 51 | 3.14 | Cl 65% | 1.10 | 1.02 | 0.87 | 0.99 |
| 52 | 3.17 | Cl 69% | 0.94 | 0.76 | 1.27 | 0.99 |
| 53 | 3.21 | Cl 60% | 1.06 | 1.01 | 1.64 | 1.24 |
| 54 | 3.29 | Cl 64% | 0.91 | 0.59 | 1.97 | 1.16 |
| 55 | 3.32 | Cl 58% | 0.11 | 1.05 | 0.99 | 0.71 |
| 56 | 3.38 | Cl 66% | 0.50 | 1.01 | 0.89 | 0.80 |
| 57 | 3.41 | Cl 67% | 0.43 | 1.15 | 1.02 | 0.87 |
| 58 | 3.44 | Cl 65% | 0.48 | 0.91 | 0.62 | 0.67 |
| 59 | 3.50 | Cl 60% | 0.71 | 1.03 | 0.50 | 0.75 |
| 60 | 3.54 | Cl 67% | 1.03 | 0.67 | 0.67 | 0.79 |
| 61 | 3.66 | Cl 70% | 1.29 | 1.74 | 1.26 | 1.43 |
| 62 | 3.72 | Cl 71% | 0.83 | 1.04 | 1.00 | 0.95 |
| 63 | 3.75 | Cl 70% | 1.19 | 1.71 | 0.86 | 1.25 |
| 64 | 3.88 | Cl 65% | 1.28 | 1.83 | 0.94 | 1.35 |
| 65 | 3.94 | Cl 67% | 1.11 | 1.17 | 1.14 | 1.14 |
| 66 | 4.09 | Cl 63% | 1.44 | 1.84 | 1.09 | 1.45 |
| 67 | 4.14 | Cl 71% | 1.28 | 1.10 | 1.78 | 1.39 |
| 68 | 4.20 | Cl 75% | 1.16 | 1.25 | 1.44 | 1.28 |
| 69 | 4.23 | Cl 63% | 1.53 | 2.26 | 0.82 | 1.54 |
| 70 | 4.27 | Cl 67% | 1.62 | 2.25 | 1.62 | 1.83 |
| 71 | 4.29 | Cl 67% | 1.44 | 2.48 | −0.14 | 1.26 |
| 72 | 4.37 | Cl 70% | 1.02 | 1.08 | 1.24 | 1.11 |
| 73 | 4.55 | Cl 72% | 1.38 | 2.57 | 0.64 | 1.53 |
| 74 | 4.61 | Cl 79% | 1.33 | 1.36 | 0.79 | 1.16 |
| 75 | 4.65 | Cl 73% | 1.18 | 1.65 | 0.92 | 1.25 |
| 76 | 4.68 | Cl 71% | 1.56 | 1.94 | 1.61 | 1.70 |
| 77 | 4.73 | Cl 58% | 1.26 | 1.31 | 1.22 | 1.26 |
| 78 | 4.80 | Cl 76% | 1.47 | 1.49 | 0.81 | 1.26 |
| 79 | 4.82 | Cl 82% | 2.05 | 1.57 | 2.25 | 1.96 |
| 80 | 4.84 | Cl 73% | 1.41 | 1.37 | 1.21 | 1.33 |
| 81 | 4.91 | Cl 77% | 1.39 | 1.74 | 0.71 | 1.28 |
| 82 | 4.99 | Cl 83% | 1.44 | 1.74 | 1.11 | 1.43 |
| 83 | 5.01 | Cl 87% | 1.03 | 1.09 | 1.07 | 1.06 |
| 84 | 5.06 | Cl 80% | 1.54 | 1.89 | 1.52 | 1.65 |
| 85 | 5.09 | Cl 68% | 1.58 | 1.33 | 1.54 | 1.48 |
| 86 | 5.18 | Cl 81% | 1.36 | 1.82 | 1.66 | 1.61 |
| 87 | 5.23 | Cl 69% | 1.81 | 1.94 | 1.20 | 1.65 |
| 88 | 5.30 | Cl 78% | 1.79 | 1.72 | 1.38 | 1.63 |
| 89 | 5.36 | Cl 56% | 1.82 | 1.92 | 1.05 | 1.59 |
| 90 | 5.47 | Cl 75% | 1.80 | 2.11 | 1.28 | 1.73 |
| 91 | 5.51 | Cl 64% | 1.88 | 2.00 | 1.24 | 1.71 |
| 92 | 5.56 | Cl 76% | 1.72 | 1.72 | 1.39 | 1.61 |
| 93 | 5.60 | Cl 61% | 1.89 | 2.13 | 1.24 | 1.76 |
| 94 | 5.68 | Cl 77% | 2.03 | 1.88 | 1.15 | 1.69 |
| 95 | 5.75 | Cl 76% | 1.89 | 1.65 | 1.19 | 1.58 |
| 96 | 5.84 | Cl 76% | 1.69 | 1.65 | 1.37 | 1.57 |
| 97 | 5.88 | Cl 66% | 1.91 | 1.78 | 1.35 | 1.68 |
| 98 | 5.93 | Cl 66% | 1.75 | 2.21 | 1.35 | 1.77 |
| 99 | 6.06 | Cl 74% | 1.48 | 2.20 | 1.10 | 1.60 |
| 100 | 6.09 | Cl 85% | 1.18 | 1.44 | 0.74 | 1.12 |
| 101 | 6.20 | Cl 70% | 1.39 | 1.64 | 1.10 | 1.38 |
| 102 | 6.27 | Cl 71% | 1.58 | 1.84 | 1.61 | 1.68 |
| 103 | 6.29 | Cl 67% | 1.84 | 1.63 | 1.16 | 1.54 |
| 104 | 6.35 | Cl 56% | 1.52 | 1.36 | 1.16 | 1.35 |
| 105 | 6.44 | Cl 62% | 1.56 | 1.66 | 1.24 | 1.49 |
| 106 | 6.52 | Cl 66% | 1.53 | 1.50 | 1.11 | 1.38 |
| 107 | 6.54 | Cl 55% | 1.88 | 1.93 | 1.08 | 1.63 |
| 108 | 6.61 | Ca 47% | 1.62 | 1.49 | 0.98 | 1.37 |
| 109 | 6.62 | Ca 49% | 2.07 | 1.65 | 1.32 | 1.68 |
| 110 | 6.68 | Ca 54% | 1.57 | 1.33 | 1.12 | 1.34 |
| 111 | 6.71 | Ca 50% | 1.91 | 1.36 | 1.12 | 1.46 |
| 112 | 6.76 | Cl 56% | 1.72 | 2.44 | 1.02 | 1.72 |
| 113 | 6.77 | Cl 51% | 1.59 | 2.41 | 1.01 | 1.67 |
| 114 | 6.81 | Cl 50% | 1.89 | 1.64 | 1.41 | 1.65 |
| 115 | 6.84 | Cl 55% | 1.81 | 1.74 | 1.14 | 1.57 |
| 116 | 6.95 | Cl 53% | 1.77 | 1.87 | 1.21 | 1.62 |
| 117 | 7.00 | Cl 52% | 1.50 | 1.94 | 1.07 | 1.50 |
| 118 | 7.05 | Ca 55% | 1.50 | 1.40 | 1.22 | 1.37 |
| 119 | 7.07 | Cl 49% | 1.86 | 1.70 | 1.26 | 1.61 |
| 120 | 7.16 | Ca 59% | 1.47 | 1.76 | 1.06 | 1.43 |
| 121 | 7.21 | Ca 60% | 1.62 | 1.74 | 1.14 | 1.50 |
| 122 | 7.25 | Cl 53% | 1.61 | 1.77 | 1.16 | 1.51 |
| 123 | 7.33 | Cl 63% | 1.76 | 1.44 | 1.27 | 1.49 |
| 124 | 7.41 | Cl 51% | 1.47 | 1.63 | 1.46 | 1.52 |
| 125 | 7.46 | Cl 58% | 2.10 | 1.68 | 1.44 | 1.74 |
| 126 | 7.48 | Ca 55% | 1.47 | 1.19 | 0.81 | 1.16 |
| 127 | 7.49 | Cl 68% | 1.88 | 1.69 | 1.22 | 1.59 |
| 128 | 7.55 | Cl 58% | 2.12 | 1.96 | 1.53 | 1.87 |
| 129 | 7.64 | Ca 53% | 1.31 | 1.41 | 0.96 | 1.23 |
| 130 | 7.69 | Ca 56% | 1.20 | 1.15 | 1.35 | 1.23 |
| 131 | 7.83 | Cl 68% | 1.73 | 1.37 | 1.33 | 1.47 |
| 132 | 7.92 | Cl 66% | 1.99 | 2.00 | 1.54 | 1.85 |
| 133 | 7.98 | Cl 59% | 1.91 | 1.98 | 1.65 | 1.85 |
| 134 | 8.06 | Cl 57% | 1.50 | 1.48 | 1.08 | 1.35 |
| 135 | 8.17 | Ca 59% | 1.32 | 1.16 | 0.54 | 1.00 |
| 136 | 8.39 | Ca 56% | 1.26 | 1.39 | 1.04 | 1.23 |
| 137 | 8.68 | Ca 62% | 1.01 | 0.70 | 0.26 | 0.66 |
| 138 | 9.43 | Ca 60% | 1.18 | 1.29 | 0.93 | 1.13 |

Over the whole mesh, with the branches numbered by frequency at each wave vector:

| Branch | Range (THz) | Mean γ | Its standard deviation | Heat capacity at 300 K (k) | Mostly |
| --- | --- | --- | --- | --- | --- |
| 1 | 0.12 to 0.66 | 1.62 | 1.24 | 0.999 | Hg 44% |
| 2 | 0.19 to 0.71 | 1.90 | 0.79 | 0.999 | Hg 51% |
| 3 | 0.39 to 0.84 | 0.86 | 1.08 | 0.999 | Ag 46% |
| 4 | 0.50 to 0.92 | 1.35 | 0.78 | 0.999 | Ag 39% |
| 5 | 0.61 to 1.14 | 1.17 | 0.58 | 0.998 | Ag 40% |
| 6 | 0.70 to 1.20 | 1.19 | 0.88 | 0.998 | Ag 40% |
| 7 | 0.78 to 1.25 | 0.83 | 0.76 | 0.997 | Ag 37% |
| 8 | 0.87 to 1.35 | 0.41 | 0.70 | 0.997 | Cl 41% |
| 9 | 0.98 to 1.38 | −0.14 | 0.94 | 0.997 | Cl 51% |
| 10 | 1.01 to 1.44 | −0.36 | 1.05 | 0.996 | Cl 55% |
| 11 | 1.05 to 1.50 | −0.44 | 0.77 | 0.996 | Cl 57% |
| 12 | 1.10 to 1.54 | −0.34 | 0.67 | 0.996 | Cl 58% |
| 13 | 1.19 to 1.56 | −0.04 | 0.61 | 0.996 | Cl 56% |
| 14 | 1.25 to 1.60 | 0.14 | 0.60 | 0.995 | Cl 55% |
| 15 | 1.32 to 1.64 | 0.37 | 0.66 | 0.995 | Cl 54% |
| 16 | 1.37 to 1.68 | 0.48 | 0.52 | 0.995 | Cl 54% |
| 17 | 1.44 to 1.70 | 0.64 | 0.51 | 0.995 | Cl 57% |
| 18 | 1.50 to 1.75 | 0.51 | 0.41 | 0.994 | Cl 58% |
| 19 | 1.56 to 1.78 | 0.65 | 0.46 | 0.994 | Cl 59% |
| 20 | 1.64 to 1.82 | 0.64 | 0.38 | 0.994 | Cl 59% |
| 21 | 1.67 to 1.87 | 0.62 | 0.35 | 0.993 | Cl 60% |
| 22 | 1.73 to 1.91 | 0.60 | 0.34 | 0.993 | Cl 63% |
| 23 | 1.78 to 1.95 | 0.59 | 0.31 | 0.992 | Cl 64% |
| 24 | 1.85 to 1.99 | 0.58 | 0.34 | 0.992 | Cl 63% |
| 25 | 1.91 to 2.05 | 0.61 | 0.39 | 0.992 | Cl 63% |
| 26 | 1.96 to 2.08 | 0.77 | 0.49 | 0.991 | Cl 64% |
| 27 | 2.00 to 2.12 | 0.79 | 0.39 | 0.991 | Cl 64% |
| 28 | 2.04 to 2.17 | 0.68 | 0.37 | 0.991 | Cl 63% |
| 29 | 2.09 to 2.22 | 0.83 | 0.30 | 0.990 | Cl 62% |
| 30 | 2.13 to 2.28 | 0.71 | 0.31 | 0.990 | Cl 64% |
| 31 | 2.18 to 2.31 | 0.77 | 0.27 | 0.989 | Cl 63% |
| 32 | 2.21 to 2.37 | 0.76 | 0.26 | 0.989 | Cl 63% |
| 33 | 2.26 to 2.43 | 0.74 | 0.33 | 0.988 | Cl 66% |
| 34 | 2.28 to 2.47 | 0.67 | 0.30 | 0.988 | Cl 65% |
| 35 | 2.36 to 2.53 | 0.58 | 0.29 | 0.987 | Cl 66% |
| 36 | 2.41 to 2.59 | 0.66 | 0.25 | 0.987 | Cl 65% |
| 37 | 2.47 to 2.63 | 0.67 | 0.19 | 0.986 | Cl 66% |
| 38 | 2.51 to 2.68 | 0.71 | 0.22 | 0.986 | Cl 67% |
| 39 | 2.53 to 2.74 | 0.67 | 0.21 | 0.985 | Cl 68% |
| 40 | 2.57 to 2.78 | 0.71 | 0.20 | 0.985 | Cl 68% |
| 41 | 2.63 to 2.86 | 0.78 | 0.25 | 0.984 | Cl 67% |
| 42 | 2.65 to 2.88 | 0.90 | 0.22 | 0.984 | Cl 69% |
| 43 | 2.69 to 2.92 | 0.87 | 0.22 | 0.983 | Cl 68% |
| 44 | 2.75 to 2.99 | 0.85 | 0.19 | 0.982 | Cl 68% |
| 45 | 2.81 to 3.03 | 0.93 | 0.20 | 0.982 | Cl 67% |
| 46 | 2.83 to 3.06 | 0.93 | 0.20 | 0.981 | Cl 68% |
| 47 | 2.86 to 3.11 | 0.92 | 0.22 | 0.981 | Cl 68% |
| 48 | 2.94 to 3.16 | 1.00 | 0.27 | 0.980 | Cl 68% |
| 49 | 2.98 to 3.22 | 1.05 | 0.24 | 0.980 | Cl 68% |
| 50 | 3.03 to 3.29 | 1.05 | 0.25 | 0.979 | Cl 69% |
| 51 | 3.06 to 3.33 | 1.11 | 0.22 | 0.978 | Cl 69% |
| 52 | 3.11 to 3.37 | 1.10 | 0.21 | 0.978 | Cl 69% |
| 53 | 3.16 to 3.45 | 1.14 | 0.24 | 0.977 | Cl 69% |
| 54 | 3.21 to 3.52 | 1.11 | 0.19 | 0.976 | Cl 67% |
| 55 | 3.26 to 3.58 | 1.13 | 0.19 | 0.976 | Cl 67% |
| 56 | 3.30 to 3.62 | 1.17 | 0.18 | 0.975 | Cl 68% |
| 57 | 3.39 to 3.67 | 1.19 | 0.20 | 0.974 | Cl 68% |
| 58 | 3.44 to 3.71 | 1.16 | 0.20 | 0.973 | Cl 69% |
| 59 | 3.48 to 3.79 | 1.15 | 0.18 | 0.972 | Cl 68% |
| 60 | 3.57 to 3.86 | 1.17 | 0.18 | 0.971 | Cl 68% |
| 61 | 3.64 to 3.91 | 1.25 | 0.20 | 0.970 | Cl 68% |
| 62 | 3.70 to 3.96 | 1.25 | 0.18 | 0.969 | Cl 68% |
| 63 | 3.76 to 4.02 | 1.28 | 0.20 | 0.968 | Cl 66% |
| 64 | 3.82 to 4.06 | 1.25 | 0.22 | 0.967 | Cl 65% |
| 65 | 3.94 to 4.11 | 1.24 | 0.21 | 0.966 | Cl 65% |
| 66 | 4.01 to 4.16 | 1.31 | 0.21 | 0.965 | Cl 67% |
| 67 | 4.09 to 4.22 | 1.33 | 0.25 | 0.964 | Cl 66% |
| 68 | 4.15 to 4.28 | 1.32 | 0.20 | 0.963 | Cl 67% |
| 69 | 4.22 to 4.34 | 1.32 | 0.19 | 0.962 | Cl 66% |
| 70 | 4.26 to 4.40 | 1.30 | 0.18 | 0.961 | Cl 67% |
| 71 | 4.31 to 4.45 | 1.26 | 0.19 | 0.960 | Cl 68% |
| 72 | 4.36 to 4.51 | 1.25 | 0.18 | 0.959 | Cl 68% |
| 73 | 4.42 to 4.56 | 1.33 | 0.16 | 0.958 | Cl 68% |
| 74 | 4.50 to 4.63 | 1.33 | 0.18 | 0.957 | Cl 69% |
| 75 | 4.55 to 4.69 | 1.29 | 0.16 | 0.956 | Cl 69% |
| 76 | 4.61 to 4.72 | 1.34 | 0.17 | 0.955 | Cl 70% |
| 77 | 4.66 to 4.78 | 1.37 | 0.15 | 0.954 | Cl 69% |
| 78 | 4.69 to 4.84 | 1.40 | 0.16 | 0.953 | Cl 70% |
| 79 | 4.74 to 4.87 | 1.41 | 0.17 | 0.952 | Cl 72% |
| 80 | 4.80 to 4.93 | 1.40 | 0.16 | 0.951 | Cl 73% |
| 81 | 4.84 to 4.98 | 1.38 | 0.15 | 0.950 | Cl 76% |
| 82 | 4.90 to 5.01 | 1.31 | 0.15 | 0.949 | Cl 80% |
| 83 | 4.94 to 5.09 | 1.33 | 0.12 | 0.948 | Cl 77% |
| 84 | 4.98 to 5.14 | 1.36 | 0.14 | 0.947 | Cl 77% |
| 85 | 5.01 to 5.18 | 1.42 | 0.13 | 0.946 | Cl 73% |
| 86 | 5.03 to 5.26 | 1.46 | 0.16 | 0.945 | Cl 74% |
| 87 | 5.08 to 5.31 | 1.53 | 0.16 | 0.944 | Cl 75% |
| 88 | 5.12 to 5.38 | 1.51 | 0.14 | 0.943 | Cl 74% |
| 89 | 5.15 to 5.44 | 1.53 | 0.11 | 0.942 | Cl 72% |
| 90 | 5.20 to 5.47 | 1.51 | 0.13 | 0.941 | Cl 73% |
| 91 | 5.25 to 5.52 | 1.55 | 0.12 | 0.940 | Cl 72% |
| 92 | 5.30 to 5.63 | 1.56 | 0.10 | 0.938 | Cl 72% |
| 93 | 5.37 to 5.70 | 1.56 | 0.12 | 0.937 | Cl 73% |
| 94 | 5.46 to 5.74 | 1.59 | 0.13 | 0.936 | Cl 73% |
| 95 | 5.51 to 5.80 | 1.56 | 0.12 | 0.935 | Cl 72% |
| 96 | 5.55 to 5.84 | 1.55 | 0.11 | 0.933 | Cl 71% |
| 97 | 5.66 to 5.92 | 1.56 | 0.11 | 0.932 | Cl 71% |
| 98 | 5.70 to 5.99 | 1.54 | 0.15 | 0.930 | Cl 70% |
| 99 | 5.78 to 6.08 | 1.50 | 0.12 | 0.928 | Cl 70% |
| 100 | 5.85 to 6.14 | 1.48 | 0.12 | 0.927 | Cl 70% |
| 101 | 5.90 to 6.22 | 1.48 | 0.12 | 0.925 | Cl 70% |
| 102 | 6.03 to 6.25 | 1.49 | 0.15 | 0.923 | Cl 70% |
| 103 | 6.08 to 6.29 | 1.60 | 0.14 | 0.922 | Cl 68% |
| 104 | 6.14 to 6.38 | 1.56 | 0.19 | 0.920 | Cl 68% |
| 105 | 6.19 to 6.45 | 1.50 | 0.12 | 0.919 | Cl 68% |
| 106 | 6.25 to 6.50 | 1.45 | 0.11 | 0.917 | Cl 68% |
| 107 | 6.40 to 6.53 | 1.46 | 0.10 | 0.915 | Cl 65% |
| 108 | 6.46 to 6.59 | 1.53 | 0.19 | 0.914 | Cl 60% |
| 109 | 6.57 to 6.66 | 1.52 | 0.14 | 0.912 | Cl 50% |
| 110 | 6.62 to 6.73 | 1.49 | 0.09 | 0.910 | Cl 49% |
| 111 | 6.68 to 6.78 | 1.53 | 0.11 | 0.909 | Cl 48% |
| 112 | 6.71 to 6.84 | 1.58 | 0.12 | 0.908 | Cl 48% |
| 113 | 6.75 to 6.92 | 1.60 | 0.10 | 0.906 | Cl 48% |
| 114 | 6.79 to 6.95 | 1.63 | 0.10 | 0.905 | Cl 50% |
| 115 | 6.84 to 6.99 | 1.63 | 0.11 | 0.904 | Cl 49% |
| 116 | 6.92 to 7.02 | 1.69 | 0.10 | 0.903 | Cl 51% |
| 117 | 6.95 to 7.08 | 1.64 | 0.13 | 0.901 | Cl 50% |
| 118 | 6.99 to 7.12 | 1.65 | 0.13 | 0.900 | Cl 50% |
| 119 | 7.02 to 7.18 | 1.65 | 0.10 | 0.899 | Cl 51% |
| 120 | 7.08 to 7.25 | 1.61 | 0.08 | 0.897 | Cl 50% |
| 121 | 7.11 to 7.29 | 1.60 | 0.09 | 0.896 | Cl 50% |
| 122 | 7.15 to 7.35 | 1.53 | 0.10 | 0.894 | Cl 50% |
| 123 | 7.22 to 7.43 | 1.47 | 0.12 | 0.892 | Cl 50% |
| 124 | 7.24 to 7.46 | 1.46 | 0.12 | 0.891 | Cl 50% |
| 125 | 7.37 to 7.50 | 1.49 | 0.09 | 0.890 | Cl 52% |
| 126 | 7.39 to 7.60 | 1.48 | 0.11 | 0.888 | Cl 52% |
| 127 | 7.51 to 7.69 | 1.56 | 0.12 | 0.885 | Cl 52% |
| 128 | 7.57 to 7.76 | 1.57 | 0.10 | 0.884 | Cl 53% |
| 129 | 7.62 to 7.81 | 1.50 | 0.11 | 0.882 | Cl 52% |
| 130 | 7.68 to 7.90 | 1.40 | 0.12 | 0.880 | Cl 50% |
| 131 | 7.84 to 8.05 | 1.54 | 0.09 | 0.876 | Cl 52% |
| 132 | 7.88 to 8.16 | 1.48 | 0.11 | 0.873 | Cl 52% |
| 133 | 7.92 to 8.30 | 1.33 | 0.15 | 0.871 | Cl 51% |
| 134 | 7.98 to 8.38 | 1.27 | 0.11 | 0.868 | Cl 51% |
| 135 | 8.05 to 8.60 | 1.24 | 0.07 | 0.863 | Ca 50% |
| 136 | 8.10 to 8.77 | 1.16 | 0.08 | 0.859 | Ca 51% |
| 137 | 8.19 to 9.05 | 1.06 | 0.12 | 0.853 | Ca 51% |
| 138 | 8.30 to 9.75 | 1.14 | 0.04 | 0.840 | Ca 54% |

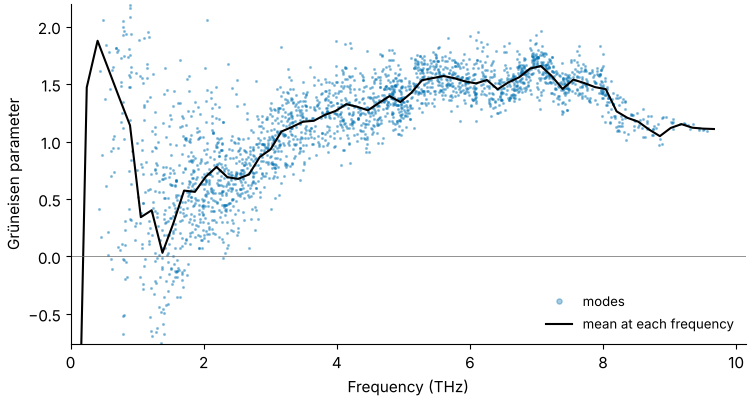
The volume Grüneisen parameters of 2,500 modes of S56 picked at random from the mesh, of which 30 lie outside the plot. A positive one softens as the crystal swells. Modes with a negative one hold 4.0% of the heat capacity at 300 K.

#### Expansion to first order

Warming at a fixed cell builds up a thermal pressure, positive in compression, whose slope with temperature is Σ c·γᵢ/V over the modes, where c is a mode's heat capacity. Letting the cell yield turns that into α = S·Σ c·γ/V. At 300 K, Cv = 2.8539 k per atom and V = 26.031 Å³ per atom, so Cv/V = 1.5136 MPa/K.

| Direction | γ, weighted by heat capacity | Thermal pressure's slope (MPa/K) | α (10⁻⁶/K) |
| --- | --- | --- | --- |
| xx | 1.128 | 1.708 | 13.31 |
| yy | 1.332 | 2.015 | 30.77 |
| zz | 0.948 | 1.434 | 11.21 |
| yz | 0.042 | 0.064 | 1.26 |
| xz | 0.025 | 0.038 | −0.29 |
| xy | 0.063 | 0.095 | 5.52 |

The first three add up to a volume coefficient of 55.3×10⁻⁶/K, and the shears are engineering strains. The tensor's principal values are 11.2, 12.9, 31.2×10⁻⁶/K. Zero-point motion alone swells the static cell by 0.71% in volume. The heat capacity at constant pressure adds T·V·α·C·α, which is 0.0574 k per atom at 300 K.

| T (K) | γ = αBV/Cv | α along a (10⁻⁶/K) | along b | along c | α volume | Volume over the static one (%) | Cp (J/(K mol of atoms)) |
| --- | --- | --- | --- | --- | --- | --- | --- |
| 30 | 0.650 | 1.41 | 8.47 | −3.21 | 6.66 | 0.712 | 4.826 |
| 40 | 0.748 | 1.21 | 10.44 | −0.29 | 11.35 | 0.721 | 7.155 |
| 50 | 0.826 | 1.71 | 12.75 | 1.96 | 16.42 | 0.735 | 9.365 |
| 75 | 0.951 | 4.33 | 18.31 | 5.58 | 28.21 | 0.791 | 14.012 |
| 100 | 1.012 | 6.94 | 22.40 | 7.61 | 36.94 | 0.873 | 17.266 |
| 125 | 1.045 | 8.89 | 25.13 | 8.84 | 42.84 | 0.974 | 19.438 |
| 150 | 1.064 | 10.26 | 26.94 | 9.62 | 46.81 | 1.086 | 20.902 |
| 200 | 1.083 | 11.91 | 29.05 | 10.50 | 51.45 | 1.333 | 22.650 |
| 250 | 1.093 | 12.79 | 30.15 | 10.96 | 53.89 | 1.597 | 23.610 |
| 300 | 1.098 | 13.31 | 30.78 | 11.22 | 55.29 | 1.870 | 24.205 |
| 350 | 1.101 | 13.64 | 31.17 | 11.38 | 56.18 | 2.149 | 24.612 |
| 400 | 1.103 | 13.85 | 31.44 | 11.48 | 56.76 | 2.431 | 24.914 |
| 450 | 1.104 | 14.00 | 31.62 | 11.56 | 57.17 | 2.716 | 25.152 |
| 500 | 1.105 | 14.11 | 31.75 | 11.61 | 57.47 | 3.003 | 25.349 |
| 600 | 1.107 | 14.26 | 31.92 | 11.68 | 57.85 | 3.580 | 25.670 |
| 700 | 1.107 | 14.35 | 32.03 | 11.72 | 58.09 | 4.159 | 25.937 |
| 800 | 1.108 | 14.40 | 32.10 | 11.75 | 58.24 | 4.741 | 26.173 |
| 900 | 1.108 | 14.44 | 32.15 | 11.77 | 58.35 | 5.324 | 26.393 |

Under 30 K the mesh is too coarse for the few modes that count. By 1000 K the strain from warming has passed 1.7% in the mean or 3% in one direction, and a theory of first order gives no value.

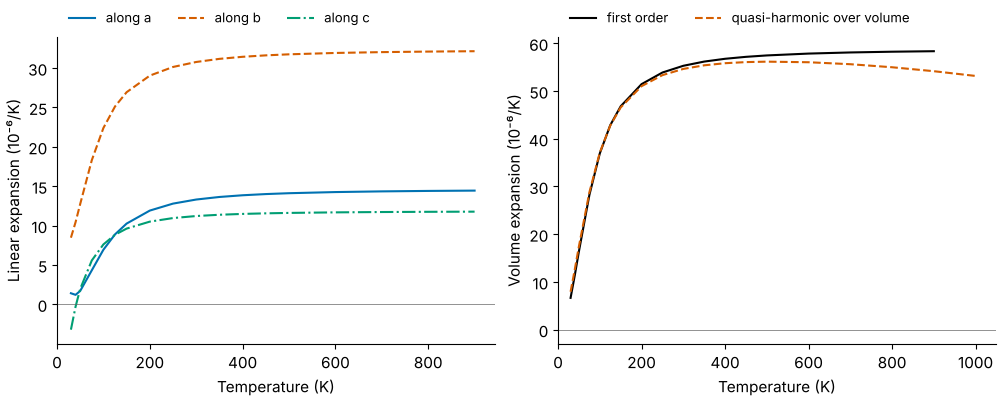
The coefficients of thermal expansion of S56, along the conventional cell's axes to first order (left) and of its volume (right). The first-order curves end before the strain from warming passes 1.7% in the mean or 3% in one direction. The quasi-harmonic curve ends where its least free energy leaves the volumes in the fit, or at 1,000 K.

#### The quasi-harmonic approximation over volume

At each of these volumes the cell's shape and the atoms were relaxed in the static potential, and the phonons were calculated again. Energies are in meV per atom, the static one being measured from the static minimum.

| Change (%) | Volume (Å³/atom) | Static energy | Static pressure (GPa) | Lowest mode (THz) | Mean (THz) | Phonons' free energy at 0 K | 300 K | 600 K | 900 K | In the fit |
| --- | --- | --- | --- | --- | --- | --- | --- | --- | --- | --- |
| −3.5 | 25.120 | 3.11 | 1.098 | 0.10 | 4.566 | 28.32 | −35.78 | −182.30 | −368.70 | no |
| −2.0 | 25.511 | 1.01 | 0.624 | 0.11 | 4.485 | 27.82 | −37.04 | −184.71 | −372.27 | yes |
| −1.0 | 25.771 | 0.25 | 0.307 | 0.12 | 4.427 | 27.46 | −38.06 | −186.66 | −375.17 | yes |
| 0.0 | 26.031 | 0.00 | 0.000 | 0.13 | 4.375 | 27.14 | −38.71 | −187.89 | −376.99 | yes |
| 1.0 | 26.291 | 0.24 | −0.287 | 0.12 | 4.319 | 26.79 | −39.84 | −190.07 | −380.24 | yes |
| 2.0 | 26.552 | 0.89 | −0.515 | 0.12 | 4.281 | 26.56 | −40.39 | −191.12 | −381.81 | yes |
| 3.5 | 26.942 | 2.58 | −0.863 | 0.11 | 4.212 | 26.13 | −41.70 | −193.65 | −385.57 | yes |
| 5.0 | 27.333 | 5.04 | −1.142 | 0.11 | 4.158 | 25.80 | −42.80 | −195.78 | −388.76 | yes |
| 7.0 | 27.853 | 9.24 | −1.439 | 0.06 | 4.100 | 25.43 | −43.98 | −198.05 | −392.14 | yes |
| 9.5 | 28.504 | 15.51 | −1.577 | 0.06i | 4.079 | 25.30 | −44.58 | −199.24 | −393.91 | no |

Modes that are imaginary or under 0.1 THz are left out of the sums, and take their entropy with them. So the fit uses the longest run of volumes round the static one in which a real lowest mode keeps a third of its frequency, the share that is left out changes by under 0.05%, the cell relaxed, and the results lie on smooth curves.

The static energy is fitted by a third-order Birch–Murnaghan curve, which gives the calculated pressures within 0.02 GPa, and the phonons' free energy by a parabola, which misses it at 300 K by at most 0.149 meV per atom. Their sum F is least at the equilibrium volume. There B = V·∂²F/∂V², α = (∂s/∂V)/B with s the entropy, and Cp = Cv + T·V·B·α².

| T (K) | Volume (Å³/atom) | B (GPa) | α volume (10⁻⁶/K) | The same to first order | Cp (J/(K mol of atoms)) |
| --- | --- | --- | --- | --- | --- |
| 0 | 26.2063 | 28.8 | 0.0 | 0.0 | 0.000 |
| 50 | 26.2151 | 28.6 | 17.5 | 16.4 | 9.451 |
| 75 | 26.2303 | 28.4 | 28.8 | 28.2 | 14.114 |
| 100 | 26.2520 | 28.3 | 37.1 | 36.9 | 17.361 |
| 125 | 26.2784 | 28.1 | 42.8 | 42.8 | 19.517 |
| 150 | 26.3076 | 27.9 | 46.6 | 46.8 | 20.962 |
| 200 | 26.3727 | 27.6 | 51.0 | 51.5 | 22.673 |
| 250 | 26.4418 | 27.2 | 53.3 | 53.9 | 23.600 |
| 300 | 26.5132 | 26.9 | 54.6 | 55.3 | 24.163 |
| 350 | 26.5858 | 26.6 | 55.4 | 56.2 | 24.539 |
| 400 | 26.6602 | 26.3 | 55.8 | 56.8 | 24.808 |
| 450 | 26.7346 | 26.0 | 56.1 | 57.2 | 25.013 |
| 500 | 26.8102 | 25.8 | 56.2 | 57.5 | 25.176 |
| 600 | 26.9607 | 25.3 | 56.0 | 57.9 | 25.424 |
| 700 | 27.1118 | 24.8 | 55.6 | 58.1 | 25.608 |
| 800 | 27.2623 | 24.4 | 55.0 | 58.2 | 25.752 |
| 900 | 27.4117 | 24.1 | 54.2 | 58.4 | 25.868 |
| 1000 | 27.5593 | 23.9 | 53.2 | none | 25.960 |

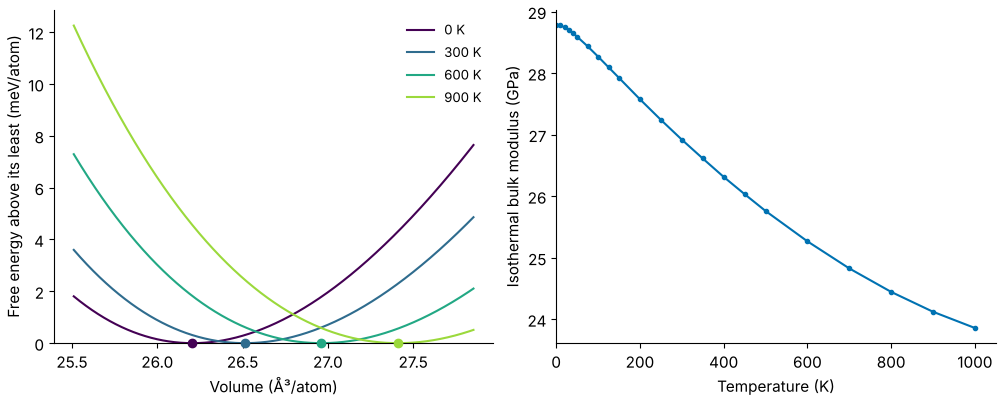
The fitted quasi-harmonic free energy of S56 against volume, each curve measured from its own lowest value, with a dot on each minimum that lies inside the range (left). The bulk modulus is the curvature at the minimum (right).

#### Error bars

The first-order calculation was repeated with a supercell of 690 atoms, a mesh of 8×8×2 and strains of ±1.0%. Its lowest mode is 0.18 THz. At 300 K the two runs give the following.

| Run | α along a (10⁻⁶/K) | along b | along c | α volume | γ = αBV/Cv | Static B (GPa) | Cp (J/(K mol of atoms)) | Entropy (J/(K mol of atoms)) |
| --- | --- | --- | --- | --- | --- | --- | --- | --- |
| Main | 13.31 | 30.78 | 11.22 | 55.29 | 1.10 | 30.05 | 24.21 | 38.65 |
| Repeated | 8.95 | 27.70 | 13.68 | 50.39 | 0.98 | 29.42 | 24.14 | 38.65 |

| Value | Source | Arithmetic | Change |
| --- | --- | --- | --- |
| Volume expansion, first order (10⁻⁶/K) | supercell, mesh and strain | 50.39 − 55.29 | −4.90 |
| Volume expansion, first order (10⁻⁶/K) | the two theories | 54.64 − 55.29 | −0.65 |
| Volume expansion, quasi-harmonic over volume (10⁻⁶/K) | the two theories | 55.29 − 54.64 | 0.65 |
| Grüneisen parameter, αBV/Cv | supercell, mesh and strain | 0.98 − 1.10 | −0.12 |
| Grüneisen parameter, αBV/Cv | the two theories | −0.65 × 0.0199, which is BV/Cv in 10⁶ K | −0.01 |
| Cp (J/(K mol of atoms)) | supercell, mesh and strain | 24.14 − 24.21 | −0.07 |
| Cp (J/(K mol of atoms)) | the expansion's bar | 2 × 4.94/55.29 × 0.48, which is Cp − Cv | 0.09 |
| Vibrational entropy (J/(K mol of atoms)) | supercell, mesh and strain | 38.65 − 38.65 | 0.00 |
| Static bulk modulus (GPa) | supercell, mesh and strain | 29.42 − 30.05 | −0.63 |

A value's bar is the root of the sum of the squares of its changes, and at least one in the last place that is printed.

### The polymorph's values

| At 300 K | Value | Error bar | The bar covers |
| --- | --- | --- | --- |
| Volume expansion, first order (10⁻⁶/K) | 55.3 | ±4.9 | supercell, mesh and strain; the two theories |
| Volume expansion, quasi-harmonic over volume (10⁻⁶/K) | 54.6 | ±0.7 | the two theories |
| Grüneisen parameter, αBV/Cv | 1.10 | ±0.12 | supercell, mesh and strain; the two theories |
| Cp (J/(K mol of atoms)) | 24.21 | ±0.11 | supercell, mesh and strain; the expansion's bar |
| Vibrational entropy (J/(K mol of atoms)) | 38.65 | ±0.01 | supercell, mesh and strain |
| Static bulk modulus (GPa) | 30.1 | ±0.6 | supercell, mesh and strain |
| Bulk modulus, quasi-harmonic over volume (GPa) | 26.9 | not calculated | nothing |
| Cp (J/(g K)) | 0.545 | ±0.003 | supercell, mesh and strain; the expansion's bar |
| Debye temperature of the hot limit, from the mean square frequency (K) | 304 | not calculated | nothing |

The linear expansion of S56 at 300 K, to first order and in 10⁻⁶/K, is:

| Run | Along a | Along b | Along c | Least principal value | Middle | Greatest |
| --- | --- | --- | --- | --- | --- | --- |
| Main | 13.3 | 30.8 | 11.2 | 11.2 | 12.9 | 31.2 |
| Repeated with other settings | 9.0 | 27.7 | 13.7 | 3.3 | 11.4 | 35.7 |

As a test, six supercells were drawn from the harmonic phonons' own distribution of displacements, with zero-point motion. This is the rms force that the harmonic constants miss in them, as a share of the whole, at the first of 100, 300 and 600 K where it passes 40%. The test's supercell is smaller than the phonons', and has harmonic constants of its own. A large share need not shift an element's mean frequency much.

| T (K) | All atoms of S56 | Na | Cl | K | Ca | Ag | Hg |
| --- | --- | --- | --- | --- | --- | --- | --- |
| 100 | 24% | 29% | 24% | 22% | 22% | 41% | 33% |
| 300 | 43% | 47% | 38% | 37% | 35% | 68% | 78% |

No bar covers anharmonicity beyond the quasi-harmonic level or the functional's error. Over all directions, the two runs' linear expansions of S56 differ by up to 14.8 × 10⁻⁶/K, or 74% of the range of the main run's principal values, so the anisotropy isn't resolved. The potential has no spins, so magnetic order, its heat capacity and its coupling to the lattice are left out. In S56 43% of the rms force at 300 K isn't harmonic, so its values at that temperature and above are rough. For Ag in S56 41% of the rms force isn't harmonic at 100 K, so that element's motion is rough from there. No separate long-range electric term is added to the phonons, so the splitting of longitudinal from transverse optical modes is missing at Γ and rough near it. Values above room temperature assume that the phase survives.

Relaxed in the learned potential, S56 has the same structure as S68, with no atom over 0.01 Å from its counterpart. So these values are that one structure's, and can't tell those polymorphs apart.

The route over volume fits a parabola to the phonons' free energy and entropy. On the same volumes, other polynomials give:

| T (K) | Fit | Volume expansion (10⁻⁶/K) | Bulk modulus (GPa) |
| --- | --- | --- | --- |
| 900 | Parabola, as above | 54.2 | 24.1 |
| 900 | Cubic | 44.7 | 28.9 |
| 900 | Quartic | 35.6 | 36.9 |

So these quasi-harmonic values hang on the fit's order, which no bar covers. The higher orders also follow the noise more, so they don't replace the parabola's.



## Thermal conductivity of the lattice of polymorph S56

The phonons here are calculated in the learned interatomic potential that was used for the structure search.

Phonons carry heat in two ways. Each mode travels as a particle until it is scattered, which gives κ = Σ c·v·v·τ/V from its heat capacity c, group velocity v and lifetime τ. Where branches lie closer together than their widths, heat also passes between them like a wave. That second part, the coherence, comes from the terms of the Green–Kubo formula that join two different branches at one wave vector, each weighted by a Lorentzian of their difference in frequency with the sum of their widths. It is negligible in simple crystals, but its share grows with temperature, and it can dominate in large or soft cells. Both need the modes' widths, and so the cubic part of the energy.

### Polymorph S56

The structure (46 atoms in the primitive cell) is at rest in the potential, and its harmonic constants come from a supercell of 1702 atoms.

#### How anharmonic it is

Six supercells were drawn at each temperature from the harmonic phonons' own distribution of displacements, with zero-point motion and without modes under 0.3 THz. The measure is the rms of the force that the harmonic constants miss, over the rms of the whole force. The test's supercell is smaller than the phonons', and has harmonic constants of its own. Perturbation theory is taken here to be rough where that passes 0.4.

| T (K) | All atoms | Na | Cl | K | Ca | Ag | Hg |
| --- | --- | --- | --- | --- | --- | --- | --- |
| 100 | 0.245 | 0.287 | 0.238 | 0.219 | 0.221 | 0.414 | 0.327 |
| 300 | 0.426 | 0.465 | 0.380 | 0.366 | 0.353 | 0.678 | 0.778 |
| 600 | 0.815 | 0.791 | 0.663 | 0.587 | 0.678 | 0.963 | 0.998 |

#### Third-order force constants

Each atom of the primitive cell was moved by ±0.03 Å along each axis, together with each atom within 6.70 Å of it, in a supercell of 184 atoms. That took 80,208 supercells. From the force F on a third atom, Φ = −[F(+,+) − F(+,−) − F(−,+) + F(−,−)]/(4h²), where h is the step. The constants were kept for the 55,126 ordered sets of three atoms, the first in the primitive cell, that all lie within that range of one another. They should not depend on the order of the three, and averaging over the orders changed them by 2.80%. They should also sum to zero over any one atom, since moving the whole crystal costs nothing. The cut-off breaks that rule slightly, and restoring it changed them by 0.99%.

#### Widths

A mode decays into two others, or merges with one, at a rate given by the golden rule, and its width is that rate over 2π. The sum runs over a mesh of 147 wave vectors, of which 74 are distinct, with tetrahedra for the conservation of energy. Natural isotopes add a width that doesn't depend on temperature. Widths here are full widths in THz, and a lifetime is τ = 1/(2π × width). These are the optical modes at Γ. The rule fails for a mode that is wider than its frequency, and overstates the isotopes' width in a flat branch. No separate long-range electric term is added to the phonons, so the splitting of longitudinal from transverse optical modes is missing at Γ and rough near it.

| Mode | THz | Width at 100 K | 300 K | 600 K | From isotopes | Lifetime at 300 K (ps) |
| --- | --- | --- | --- | --- | --- | --- |
| 4 | 0.49 | 0.0758 | 0.2394 | 0.4813 | 0.0000 | 0.665 |
| 5 | 0.64 | 0.0283 | 0.0898 | 0.1808 | 0.0002 | 1.77 |
| 6 | 0.72 | 0.0513 | 0.1623 | 0.3266 | 0.0000 | 0.980 |
| 7 | 0.79 | 0.0223 | 0.0730 | 0.1474 | 0.0000 | 2.18 |
| 8 | 0.89 | 0.0459 | 0.1474 | 0.2969 | 0.0001 | 1.08 |
| 9 | 0.97 | 0.0398 | 0.1290 | 0.2602 | 0.0000 | 1.23 |
| 10 | 1.00 | 0.0522 | 0.1682 | 0.3389 | 0.0000 | 0.946 |
| 11 | 1.04 | 0.0376 | 0.1236 | 0.2497 | 0.0001 | 1.29 |
| 12 | 1.09 | 0.0375 | 0.1234 | 0.2492 | 0.0002 | 1.29 |
| 13 | 1.20 | 0.0502 | 0.1594 | 0.3207 | 0.0001 | 0.998 |
| 14 | 1.31 | 0.0919 | 0.2921 | 0.5879 | 0.0003 | 0.544 |
| 15 | 1.40 | 0.0448 | 0.1472 | 0.2973 | 0.0003 | 1.08 |
| 16 | 1.41 | 0.0572 | 0.1873 | 0.3782 | 0.0003 | 0.848 |
| 17 | 1.50 | 0.0463 | 0.1510 | 0.3048 | 0.0003 | 1.05 |
| 18 | 1.54 | 0.0821 | 0.2574 | 0.5173 | 0.0005 | 0.617 |
| 19 | 1.56 | 0.0569 | 0.1841 | 0.3713 | 0.0005 | 0.862 |
| 20 | 1.64 | 0.0695 | 0.2192 | 0.4408 | 0.0006 | 0.724 |
| 21 | 1.74 | 0.0426 | 0.1401 | 0.2830 | 0.0008 | 1.13 |
| 22 | 1.74 | 0.0563 | 0.1816 | 0.3661 | 0.0005 | 0.874 |
| 23 | 1.86 | 0.0944 | 0.2979 | 0.5991 | 0.0006 | 0.533 |
| 24 | 1.92 | 0.0647 | 0.2066 | 0.4161 | 0.0011 | 0.766 |
| 25 | 1.97 | 0.1575 | 0.5010 | 1.0084 | 0.0011 | 0.317 |
| 26 | 1.98 | 0.0832 | 0.2675 | 0.5391 | 0.0010 | 0.593 |
| 27 | 2.08 | 0.0860 | 0.2761 | 0.5563 | 0.0010 | 0.574 |
| 28 | 2.15 | 0.0532 | 0.1717 | 0.3462 | 0.0010 | 0.922 |
| 29 | 2.21 | 0.0753 | 0.2415 | 0.4866 | 0.0009 | 0.657 |
| 30 | 2.24 | 0.1069 | 0.3499 | 0.7066 | 0.0008 | 0.454 |
| 31 | 2.27 | 0.0697 | 0.2300 | 0.4650 | 0.0018 | 0.686 |
| 32 | 2.32 | 0.1197 | 0.3772 | 0.7586 | 0.0010 | 0.421 |
| 33 | 2.37 | 0.1151 | 0.3789 | 0.7656 | 0.0015 | 0.418 |
| 34 | 2.44 | 0.1554 | 0.4874 | 0.9798 | 0.0011 | 0.326 |
| 35 | 2.49 | 0.0620 | 0.2018 | 0.4075 | 0.0015 | 0.783 |
| 36 | 2.55 | 0.1184 | 0.3890 | 0.7857 | 0.0013 | 0.408 |
| 37 | 2.58 | 0.1123 | 0.3623 | 0.7306 | 0.0024 | 0.436 |
| 38 | 2.61 | 0.0902 | 0.2930 | 0.5912 | 0.0014 | 0.541 |
| 39 | 2.64 | 0.1140 | 0.3713 | 0.7493 | 0.0011 | 0.427 |
| 40 | 2.70 | 0.1126 | 0.3577 | 0.7201 | 0.0018 | 0.443 |
| 41 | 2.71 | 0.0801 | 0.2594 | 0.5233 | 0.0013 | 0.610 |
| 42 | 2.80 | 0.0472 | 0.1542 | 0.3115 | 0.0019 | 1.02 |
| 43 | 2.82 | 0.1584 | 0.5094 | 1.0266 | 0.0016 | 0.311 |
| 44 | 2.88 | 0.0663 | 0.2149 | 0.4337 | 0.0021 | 0.733 |
| 45 | 2.90 | 0.0849 | 0.2734 | 0.5512 | 0.0012 | 0.580 |
| 46 | 2.98 | 0.1231 | 0.3942 | 0.7943 | 0.0023 | 0.401 |
| 47 | 3.00 | 0.0799 | 0.2533 | 0.5100 | 0.0014 | 0.625 |
| 48 | 3.04 | 0.0715 | 0.2340 | 0.4728 | 0.0017 | 0.675 |
| 49 | 3.08 | 0.0996 | 0.3251 | 0.6565 | 0.0016 | 0.487 |
| 50 | 3.09 | 0.0928 | 0.2992 | 0.6034 | 0.0019 | 0.529 |
| 51 | 3.14 | 0.0771 | 0.2493 | 0.5030 | 0.0016 | 0.634 |
| 52 | 3.17 | 0.0613 | 0.1940 | 0.3905 | 0.0029 | 0.808 |
| 53 | 3.21 | 0.1175 | 0.3686 | 0.7412 | 0.0012 | 0.430 |
| 54 | 3.29 | 0.1613 | 0.5027 | 1.0101 | 0.0015 | 0.316 |
| 55 | 3.32 | 0.0809 | 0.2558 | 0.5150 | 0.0015 | 0.618 |
| 56 | 3.38 | 0.0844 | 0.2709 | 0.5463 | 0.0014 | 0.584 |
| 57 | 3.41 | 0.0792 | 0.2526 | 0.5090 | 0.0021 | 0.625 |
| 58 | 3.44 | 0.0705 | 0.2252 | 0.4539 | 0.0015 | 0.702 |
| 59 | 3.50 | 0.0907 | 0.2863 | 0.5764 | 0.0014 | 0.553 |
| 60 | 3.54 | 0.1006 | 0.3206 | 0.6459 | 0.0017 | 0.494 |
| 61 | 3.66 | 0.1100 | 0.3435 | 0.6904 | 0.0019 | 0.461 |
| 62 | 3.72 | 0.1082 | 0.3380 | 0.6795 | 0.0022 | 0.468 |
| 63 | 3.75 | 0.1593 | 0.4991 | 1.0034 | 0.0022 | 0.317 |
| 64 | 3.88 | 0.1641 | 0.5106 | 1.0259 | 0.0018 | 0.311 |
| 65 | 3.94 | 0.1362 | 0.4187 | 0.8404 | 0.0016 | 0.379 |
| 66 | 4.09 | 0.1774 | 0.5354 | 1.0723 | 0.0025 | 0.296 |
| 67 | 4.14 | 0.1407 | 0.4219 | 0.8445 | 0.0081 | 0.370 |
| 68 | 4.20 | 0.1211 | 0.3718 | 0.7463 | 0.0064 | 0.421 |
| 69 | 4.23 | 0.2048 | 0.6220 | 1.2466 | 0.0024 | 0.255 |
| 70 | 4.27 | 0.1898 | 0.5688 | 1.1384 | 0.0046 | 0.278 |
| 71 | 4.29 | 0.1997 | 0.5989 | 1.1985 | 0.0035 | 0.264 |
| 72 | 4.37 | 0.0956 | 0.2970 | 0.5969 | 0.0029 | 0.531 |
| 73 | 4.55 | 0.2082 | 0.6261 | 1.2539 | 0.0046 | 0.252 |
| 74 | 4.61 | 0.1114 | 0.3430 | 0.6888 | 0.0044 | 0.458 |
| 75 | 4.65 | 0.1851 | 0.5535 | 1.1075 | 0.0058 | 0.285 |
| 76 | 4.68 | 0.1428 | 0.4272 | 0.8550 | 0.0072 | 0.366 |
| 77 | 4.73 | 0.1740 | 0.5185 | 1.0371 | 0.0075 | 0.303 |
| 78 | 4.80 | 0.1501 | 0.4499 | 0.9008 | 0.0040 | 0.351 |
| 79 | 4.82 | 0.1227 | 0.3744 | 0.7509 | 0.0095 | 0.415 |
| 80 | 4.84 | 0.1256 | 0.3778 | 0.7567 | 0.0051 | 0.416 |
| 81 | 4.91 | 0.1627 | 0.4834 | 0.9667 | 0.0083 | 0.324 |
| 82 | 4.99 | 0.1406 | 0.4197 | 0.8398 | 0.0102 | 0.370 |
| 83 | 5.01 | 0.0864 | 0.2640 | 0.5297 | 0.0152 | 0.570 |
| 84 | 5.06 | 0.1093 | 0.3317 | 0.6652 | 0.0073 | 0.469 |
| 85 | 5.09 | 0.1961 | 0.5766 | 1.1515 | 0.0057 | 0.273 |
| 86 | 5.18 | 0.1090 | 0.3301 | 0.6616 | 0.0064 | 0.473 |
| 87 | 5.23 | 0.1914 | 0.5604 | 1.1189 | 0.0061 | 0.281 |
| 88 | 5.30 | 0.1145 | 0.3377 | 0.6751 | 0.0084 | 0.460 |
| 89 | 5.36 | 0.1559 | 0.4548 | 0.9077 | 0.0031 | 0.348 |
| 90 | 5.47 | 0.1239 | 0.3670 | 0.7338 | 0.0036 | 0.429 |
| 91 | 5.51 | 0.1932 | 0.5595 | 1.1156 | 0.0033 | 0.283 |
| 92 | 5.56 | 0.1567 | 0.4520 | 0.9010 | 0.0058 | 0.348 |
| 93 | 5.60 | 0.1641 | 0.4691 | 0.9342 | 0.0054 | 0.335 |
| 94 | 5.68 | 0.1266 | 0.3644 | 0.7264 | 0.0051 | 0.431 |
| 95 | 5.75 | 0.0854 | 0.2511 | 0.5018 | 0.0055 | 0.620 |
| 96 | 5.84 | 0.1522 | 0.4330 | 0.8618 | 0.0076 | 0.361 |
| 97 | 5.88 | 0.1644 | 0.4642 | 0.9230 | 0.0059 | 0.339 |
| 98 | 5.93 | 0.1448 | 0.4127 | 0.8216 | 0.0070 | 0.379 |
| 99 | 6.06 | 0.1338 | 0.3759 | 0.7472 | 0.0081 | 0.414 |
| 100 | 6.09 | 0.1519 | 0.4206 | 0.8344 | 0.0057 | 0.373 |
| 101 | 6.20 | 0.1639 | 0.4568 | 0.9069 | 0.0071 | 0.343 |
| 102 | 6.27 | 0.1497 | 0.4181 | 0.8304 | 0.0128 | 0.369 |
| 103 | 6.29 | 0.1014 | 0.2904 | 0.5785 | 0.0064 | 0.536 |
| 104 | 6.35 | 0.1137 | 0.3253 | 0.6478 | 0.0059 | 0.481 |
| 105 | 6.44 | 0.1439 | 0.4079 | 0.8113 | 0.0067 | 0.384 |
| 106 | 6.52 | 0.0981 | 0.2741 | 0.5445 | 0.0071 | 0.566 |
| 107 | 6.54 | 0.1450 | 0.4018 | 0.7972 | 0.0040 | 0.392 |
| 108 | 6.61 | 0.0924 | 0.2567 | 0.5095 | 0.0081 | 0.601 |
| 109 | 6.62 | 0.0909 | 0.2565 | 0.5103 | 0.0070 | 0.604 |
| 110 | 6.68 | 0.0994 | 0.2767 | 0.5495 | 0.0040 | 0.567 |
| 111 | 6.71 | 0.1302 | 0.3610 | 0.7164 | 0.0102 | 0.429 |
| 112 | 6.76 | 0.2002 | 0.5460 | 1.0812 | 0.0072 | 0.288 |
| 113 | 6.77 | 0.2064 | 0.5600 | 1.1084 | 0.0088 | 0.280 |
| 114 | 6.81 | 0.0826 | 0.2303 | 0.4574 | 0.0070 | 0.671 |
| 115 | 6.84 | 0.1041 | 0.2855 | 0.5659 | 0.0075 | 0.543 |
| 116 | 6.95 | 0.0816 | 0.2266 | 0.4500 | 0.0097 | 0.673 |
| 117 | 7.00 | 0.1252 | 0.3343 | 0.6605 | 0.0194 | 0.450 |
| 118 | 7.05 | 0.0698 | 0.1916 | 0.3799 | 0.0108 | 0.786 |
| 119 | 7.07 | 0.1012 | 0.2755 | 0.5456 | 0.0131 | 0.552 |
| 120 | 7.16 | 0.1081 | 0.2886 | 0.5703 | 0.0113 | 0.531 |
| 121 | 7.21 | 0.0827 | 0.2226 | 0.4403 | 0.0114 | 0.680 |
| 122 | 7.25 | 0.0713 | 0.1935 | 0.3830 | 0.0105 | 0.780 |
| 123 | 7.33 | 0.0664 | 0.1785 | 0.3531 | 0.0080 | 0.853 |
| 124 | 7.41 | 0.0740 | 0.1983 | 0.3920 | 0.0159 | 0.743 |
| 125 | 7.46 | 0.0797 | 0.2130 | 0.4210 | 0.0153 | 0.697 |
| 126 | 7.48 | 0.1178 | 0.3102 | 0.6120 | 0.0170 | 0.486 |
| 127 | 7.49 | 0.0651 | 0.1737 | 0.3433 | 0.0094 | 0.869 |
| 128 | 7.55 | 0.0630 | 0.1687 | 0.3335 | 0.0060 | 0.911 |
| 129 | 7.64 | 0.1200 | 0.3151 | 0.6212 | 0.0102 | 0.489 |
| 130 | 7.69 | 0.0739 | 0.1973 | 0.3897 | 0.0172 | 0.742 |
| 131 | 7.83 | 0.0780 | 0.2035 | 0.4009 | 0.0146 | 0.730 |
| 132 | 7.92 | 0.0734 | 0.1917 | 0.3776 | 0.0117 | 0.783 |
| 133 | 7.98 | 0.0862 | 0.2239 | 0.4407 | 0.0211 | 0.650 |
| 134 | 8.06 | 0.0964 | 0.2474 | 0.4864 | 0.0136 | 0.610 |
| 135 | 8.17 | 0.1087 | 0.2766 | 0.5432 | 0.0112 | 0.553 |
| 136 | 8.39 | 0.1050 | 0.2660 | 0.5221 | 0.0060 | 0.585 |
| 137 | 8.68 | 0.1257 | 0.3115 | 0.6095 | 0.0027 | 0.507 |
| 138 | 9.43 | 0.1207 | 0.2910 | 0.5670 | 0.0024 | 0.543 |

Over the whole mesh at 300 K, with the branches numbered by frequency and the means weighted by heat capacity:

| Branch | Mean THz | Heat capacity (kJ/(m³ K)) | Mean speed (km/s) | Mean width (THz) | Particle conductivity (mW/(m K)) |
| --- | --- | --- | --- | --- | --- |
| 1 | 0.57 | 11.4 | 0.456 | 0.1630 | 4.8 |
| 2 | 0.62 | 11.4 | 0.406 | 0.1580 | 3.9 |
| 3 | 0.75 | 11.4 | 0.400 | 0.2095 | 1.8 |
| 4 | 0.83 | 11.5 | 0.428 | 0.1433 | 2.0 |
| 5 | 0.98 | 11.5 | 0.604 | 0.1657 | 2.2 |
| 6 | 1.04 | 11.5 | 0.577 | 0.1639 | 2.2 |
| 7 | 1.12 | 11.5 | 0.551 | 0.2131 | 2.0 |
| 8 | 1.18 | 11.5 | 0.544 | 0.2130 | 2.4 |
| 9 | 1.24 | 11.5 | 0.531 | 0.1888 | 1.3 |
| 10 | 1.29 | 11.5 | 0.482 | 0.2013 | 1.1 |
| 11 | 1.34 | 11.5 | 0.537 | 0.1839 | 1.4 |
| 12 | 1.38 | 11.5 | 0.502 | 0.1826 | 1.1 |
| 13 | 1.42 | 11.5 | 0.484 | 0.1897 | 1.1 |
| 14 | 1.47 | 11.5 | 0.417 | 0.1921 | 0.8 |
| 15 | 1.51 | 11.5 | 0.402 | 0.1917 | 0.7 |
| 16 | 1.56 | 11.5 | 0.394 | 0.2065 | 0.6 |
| 17 | 1.61 | 11.5 | 0.371 | 0.2179 | 0.6 |
| 18 | 1.65 | 11.5 | 0.337 | 0.2070 | 0.5 |
| 19 | 1.69 | 11.5 | 0.389 | 0.2247 | 0.6 |
| 20 | 1.74 | 11.5 | 0.371 | 0.2057 | 0.6 |
| 21 | 1.79 | 11.5 | 0.327 | 0.1968 | 0.4 |
| 22 | 1.84 | 11.4 | 0.322 | 0.1846 | 0.5 |
| 23 | 1.89 | 11.4 | 0.318 | 0.1979 | 0.4 |
| 24 | 1.93 | 11.4 | 0.300 | 0.2012 | 0.4 |
| 25 | 1.97 | 11.4 | 0.295 | 0.2153 | 0.4 |
| 26 | 2.01 | 11.4 | 0.287 | 0.2368 | 0.3 |
| 27 | 2.06 | 11.4 | 0.268 | 0.2569 | 0.2 |
| 28 | 2.10 | 11.4 | 0.296 | 0.2438 | 0.3 |
| 29 | 2.16 | 11.4 | 0.315 | 0.2761 | 0.3 |
| 30 | 2.20 | 11.4 | 0.302 | 0.2611 | 0.3 |
| 31 | 2.25 | 11.4 | 0.332 | 0.2692 | 0.3 |
| 32 | 2.30 | 11.4 | 0.331 | 0.2708 | 0.3 |
| 33 | 2.35 | 11.4 | 0.384 | 0.2628 | 0.5 |
| 34 | 2.39 | 11.4 | 0.327 | 0.2690 | 0.3 |
| 35 | 2.45 | 11.4 | 0.322 | 0.2666 | 0.3 |
| 36 | 2.50 | 11.4 | 0.325 | 0.2853 | 0.3 |
| 37 | 2.54 | 11.4 | 0.378 | 0.2757 | 0.4 |
| 38 | 2.59 | 11.4 | 0.392 | 0.2706 | 0.5 |
| 39 | 2.64 | 11.4 | 0.325 | 0.2638 | 0.3 |
| 40 | 2.69 | 11.4 | 0.353 | 0.2595 | 0.4 |
| 41 | 2.74 | 11.3 | 0.366 | 0.2910 | 0.3 |
| 42 | 2.79 | 11.3 | 0.356 | 0.2794 | 0.4 |
| 43 | 2.84 | 11.3 | 0.362 | 0.2877 | 0.4 |
| 44 | 2.88 | 11.3 | 0.373 | 0.2882 | 0.4 |
| 45 | 2.93 | 11.3 | 0.376 | 0.3076 | 0.3 |
| 46 | 2.97 | 11.3 | 0.332 | 0.3032 | 0.3 |
| 47 | 3.02 | 11.3 | 0.385 | 0.2857 | 0.4 |
| 48 | 3.07 | 11.3 | 0.393 | 0.2904 | 0.4 |
| 49 | 3.11 | 11.3 | 0.473 | 0.3052 | 0.5 |
| 50 | 3.16 | 11.3 | 0.434 | 0.3146 | 0.5 |
| 51 | 3.21 | 11.3 | 0.464 | 0.3093 | 0.6 |
| 52 | 3.25 | 11.3 | 0.438 | 0.3165 | 0.5 |
| 53 | 3.30 | 11.3 | 0.500 | 0.3598 | 0.5 |
| 54 | 3.36 | 11.3 | 0.524 | 0.3616 | 0.6 |
| 55 | 3.41 | 11.2 | 0.523 | 0.3558 | 0.6 |
| 56 | 3.47 | 11.2 | 0.532 | 0.3786 | 0.6 |
| 57 | 3.53 | 11.2 | 0.536 | 0.4028 | 0.6 |
| 58 | 3.58 | 11.2 | 0.483 | 0.4016 | 0.4 |
| 59 | 3.64 | 11.2 | 0.554 | 0.4054 | 0.6 |
| 60 | 3.71 | 11.2 | 0.505 | 0.4174 | 0.5 |
| 61 | 3.77 | 11.2 | 0.481 | 0.4234 | 0.4 |
| 62 | 3.84 | 11.2 | 0.450 | 0.4222 | 0.4 |
| 63 | 3.90 | 11.2 | 0.464 | 0.4510 | 0.3 |
| 64 | 3.96 | 11.2 | 0.458 | 0.4411 | 0.4 |
| 65 | 4.03 | 11.1 | 0.382 | 0.4670 | 0.3 |
| 66 | 4.09 | 11.1 | 0.412 | 0.4953 | 0.3 |
| 67 | 4.14 | 11.1 | 0.361 | 0.4886 | 0.2 |
| 68 | 4.21 | 11.1 | 0.382 | 0.4849 | 0.2 |
| 69 | 4.27 | 11.1 | 0.373 | 0.4955 | 0.2 |
| 70 | 4.33 | 11.1 | 0.362 | 0.5206 | 0.2 |
| 71 | 4.39 | 11.1 | 0.404 | 0.5093 | 0.2 |
| 72 | 4.45 | 11.1 | 0.423 | 0.4885 | 0.3 |
| 73 | 4.51 | 11.0 | 0.354 | 0.4875 | 0.2 |
| 74 | 4.57 | 11.0 | 0.322 | 0.4793 | 0.2 |
| 75 | 4.62 | 11.0 | 0.323 | 0.4747 | 0.2 |
| 76 | 4.67 | 11.0 | 0.304 | 0.4543 | 0.2 |
| 77 | 4.72 | 11.0 | 0.293 | 0.4502 | 0.1 |
| 78 | 4.77 | 11.0 | 0.296 | 0.4612 | 0.1 |
| 79 | 4.82 | 11.0 | 0.312 | 0.4452 | 0.2 |
| 80 | 4.87 | 11.0 | 0.318 | 0.4356 | 0.2 |
| 81 | 4.91 | 11.0 | 0.323 | 0.4113 | 0.2 |
| 82 | 4.96 | 10.9 | 0.266 | 0.3480 | 0.2 |
| 83 | 5.00 | 10.9 | 0.280 | 0.3895 | 0.2 |
| 84 | 5.05 | 10.9 | 0.293 | 0.3991 | 0.2 |
| 85 | 5.10 | 10.9 | 0.332 | 0.4401 | 0.2 |
| 86 | 5.15 | 10.9 | 0.396 | 0.4048 | 0.3 |
| 87 | 5.20 | 10.9 | 0.373 | 0.4020 | 0.3 |
| 88 | 5.25 | 10.9 | 0.425 | 0.3968 | 0.3 |
| 89 | 5.30 | 10.9 | 0.422 | 0.4474 | 0.3 |
| 90 | 5.35 | 10.9 | 0.439 | 0.4002 | 0.4 |
| 91 | 5.41 | 10.8 | 0.526 | 0.3972 | 0.5 |
| 92 | 5.47 | 10.8 | 0.554 | 0.4148 | 0.6 |
| 93 | 5.53 | 10.8 | 0.561 | 0.4142 | 0.6 |
| 94 | 5.59 | 10.8 | 0.467 | 0.4195 | 0.4 |
| 95 | 5.65 | 10.8 | 0.526 | 0.4292 | 0.5 |
| 96 | 5.72 | 10.8 | 0.515 | 0.4169 | 0.5 |
| 97 | 5.78 | 10.7 | 0.436 | 0.4641 | 0.3 |
| 98 | 5.86 | 10.7 | 0.504 | 0.4793 | 0.5 |
| 99 | 5.93 | 10.7 | 0.547 | 0.4577 | 0.5 |
| 100 | 5.99 | 10.7 | 0.522 | 0.4159 | 0.6 |
| 101 | 6.07 | 10.7 | 0.483 | 0.3863 | 0.5 |
| 102 | 6.14 | 10.6 | 0.433 | 0.3777 | 0.5 |
| 103 | 6.21 | 10.6 | 0.391 | 0.4394 | 0.2 |
| 104 | 6.26 | 10.6 | 0.367 | 0.4119 | 0.3 |
| 105 | 6.32 | 10.6 | 0.371 | 0.3632 | 0.3 |
| 106 | 6.39 | 10.6 | 0.423 | 0.3454 | 0.4 |
| 107 | 6.47 | 10.6 | 0.320 | 0.3449 | 0.3 |
| 108 | 6.52 | 10.5 | 0.272 | 0.3616 | 0.2 |
| 109 | 6.61 | 10.5 | 0.228 | 0.3269 | 0.1 |
| 110 | 6.67 | 10.5 | 0.219 | 0.3154 | 0.1 |
| 111 | 6.72 | 10.5 | 0.231 | 0.3086 | 0.1 |
| 112 | 6.77 | 10.5 | 0.300 | 0.3398 | 0.2 |
| 113 | 6.82 | 10.5 | 0.267 | 0.3205 | 0.2 |
| 114 | 6.87 | 10.4 | 0.245 | 0.3256 | 0.1 |
| 115 | 6.92 | 10.4 | 0.257 | 0.3230 | 0.1 |
| 116 | 6.97 | 10.4 | 0.210 | 0.3267 | 0.1 |
| 117 | 7.02 | 10.4 | 0.258 | 0.3208 | 0.1 |
| 118 | 7.07 | 10.4 | 0.248 | 0.2763 | 0.2 |
| 119 | 7.11 | 10.4 | 0.303 | 0.2665 | 0.2 |
| 120 | 7.17 | 10.3 | 0.284 | 0.2682 | 0.2 |
| 121 | 7.21 | 10.3 | 0.289 | 0.2534 | 0.2 |
| 122 | 7.27 | 10.3 | 0.361 | 0.2500 | 0.4 |
| 123 | 7.34 | 10.3 | 0.349 | 0.2520 | 0.4 |
| 124 | 7.39 | 10.3 | 0.302 | 0.2637 | 0.3 |
| 125 | 7.45 | 10.3 | 0.260 | 0.2511 | 0.2 |
| 126 | 7.50 | 10.2 | 0.350 | 0.2475 | 0.3 |
| 127 | 7.60 | 10.2 | 0.247 | 0.2353 | 0.2 |
| 128 | 7.66 | 10.2 | 0.294 | 0.2372 | 0.3 |
| 129 | 7.72 | 10.2 | 0.313 | 0.2431 | 0.3 |
| 130 | 7.80 | 10.1 | 0.437 | 0.2555 | 0.6 |
| 131 | 7.93 | 10.1 | 0.274 | 0.2562 | 0.2 |
| 132 | 8.02 | 10.1 | 0.406 | 0.2509 | 0.4 |
| 133 | 8.12 | 10.0 | 0.662 | 0.2710 | 1.1 |
| 134 | 8.22 | 10.0 | 0.748 | 0.2807 | 1.3 |
| 135 | 8.36 | 10.0 | 1.042 | 0.2971 | 2.3 |
| 136 | 8.51 | 9.9 | 1.034 | 0.3046 | 2.3 |
| 137 | 8.71 | 9.8 | 1.266 | 0.3108 | 3.3 |
| 138 | 9.12 | 9.7 | 1.830 | 0.3338 | 5.9 |

The heat capacity comes to 1.51 MJ/(m³ K), and the last column to 0.0843 W/(m K). The mean mode moves at 0.41 km/s and has a width of 0.32 THz, against a mean spacing between branches of 9.75/138 = 0.071 THz. Weighted by the particle conductivity, the median speed is 0.83 km/s, the median lifetime 0.63 ps and the median mean free path 0.57 nm.

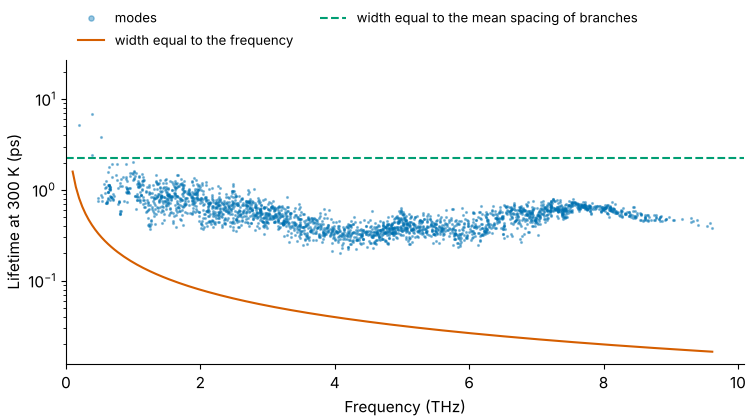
The lifetimes at 300 K of 2,500 modes of S56, picked at random from the mesh's distinct wave vectors. Modes below the dashed line overlap their neighbours, as do some above it where branches crowd. Below the solid line a mode would hardly oscillate, and none of those drawn lies there.

#### The conductivity

Conductivities are in W/(m K). x, y and z are the Cartesian axes in which the conventional cell's unit vectors are a = (1.000, 0.000, −0.001), b = (0.001, 1.000, 0.000), c = (0.008, 0.004, 1.000).

| T (K) | xx | yy | zz | yz | xz | xy | Mean as particles | Mean between branches | Mean in total | Width ÷ frequency, capped at 100%, mean by heat capacity |
| --- | --- | --- | --- | --- | --- | --- | --- | --- | --- | --- |
| 50 | 0.496 | 0.585 | 0.276 | 0.007 | −0.001 | 0.002 | 0.305 | 0.147 | 0.452 | 1.8% |
| 100 | 0.564 | 0.639 | 0.382 | 0.012 | −0.002 | 0.002 | 0.191 | 0.337 | 0.528 | 3.4% |
| 150 | 0.603 | 0.667 | 0.436 | 0.015 | −0.003 | 0.001 | 0.147 | 0.422 | 0.569 | 4.9% |
| 200 | 0.610 | 0.666 | 0.462 | 0.016 | −0.003 | 0.001 | 0.118 | 0.461 | 0.579 | 6.4% |
| 300 | 0.597 | 0.641 | 0.480 | 0.016 | −0.003 | 0.000 | 0.084 | 0.488 | 0.573 | 9.4% |
| 400 | 0.578 | 0.614 | 0.482 | 0.016 | −0.003 | 0.000 | 0.065 | 0.493 | 0.558 | 12.5% |
| 500 | 0.560 | 0.589 | 0.478 | 0.015 | −0.002 | 0.000 | 0.053 | 0.490 | 0.543 | 15.6% |
| 600 | 0.544 | 0.567 | 0.473 | 0.014 | −0.002 | 0.000 | 0.044 | 0.484 | 0.528 | 18.7% |
| 750 | 0.521 | 0.538 | 0.462 | 0.012 | −0.002 | 0.000 | 0.036 | 0.471 | 0.507 | 23.3% |
| 900 | 0.501 | 0.513 | 0.450 | 0.011 | −0.002 | 0.001 | 0.030 | 0.458 | 0.488 | 27.9% |

At 300 K the principal values are 0.478, 0.597 and 0.643, and the terms between branches give 85% of the mean. From 300 to 600 K the mean goes as T to the power −0.12, where particles with a classical heat capacity would give −1. The value at 50 K hangs on few modes, and is the least sure.

With the heat capacity C, the mean conductivity gives the diffusivity κ/C, which sets how fast a change of temperature spreads, and the effusivity √(κC), which sets how much heat a surface takes up.

| T (K) | κ (W/(m K)) | C (MJ/(m³ K)) | Diffusivity (mm²/s) | Effusivity (W √s/(m² K)) |
| --- | --- | --- | --- | --- |
| 100 | 0.528 | 1.10 | 0.482 | 760 |
| 300 | 0.573 | 1.51 | 0.378 | 930 |
| 600 | 0.528 | 1.57 | 0.336 | 910 |

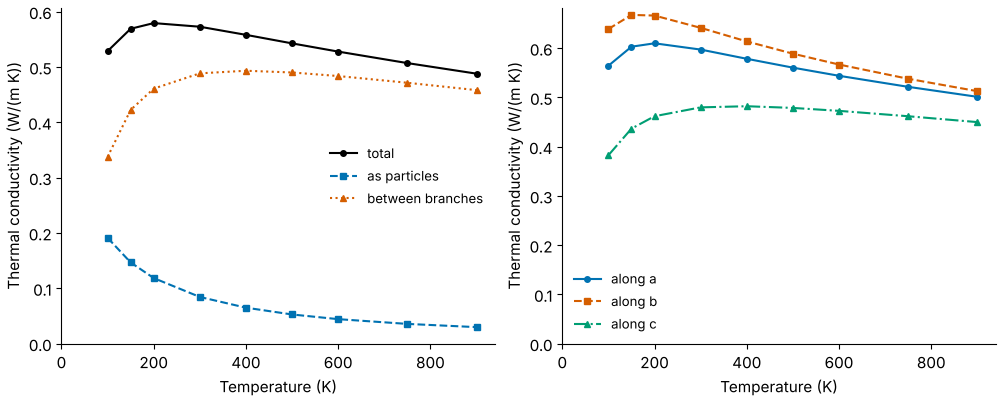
The lattice's thermal conductivity of S56, from the first run (on a mesh, with Lorentzian lines), as the mean over directions with its two parts (left), and in total along the conventional cell's axes (right).

#### Which phonons carry it

| Frequency (THz) | Particle conductivity at 300 K (mW/(m K)) |
| --- | --- |
| 0.00 to 0.48 | 7.3 |
| 0.48 to 0.96 | 8.8 |
| 0.96 to 1.45 | 11.3 |
| 1.45 to 1.93 | 5.7 |
| 1.93 to 2.41 | 3.2 |
| 2.41 to 2.89 | 3.5 |
| 2.89 to 3.37 | 4.4 |
| 3.37 to 3.85 | 4.3 |
| 3.85 to 4.34 | 2.1 |
| 4.34 to 4.82 | 1.7 |
| 4.82 to 5.30 | 2.3 |
| 5.30 to 5.78 | 3.6 |
| 5.78 to 6.26 | 3.1 |
| 6.26 to 6.74 | 1.6 |
| 6.74 to 7.23 | 1.7 |
| 7.23 to 7.71 | 2.1 |
| 7.71 to 8.19 | 3.5 |
| 8.19 to 8.67 | 7.5 |
| 8.67 to 9.15 | 4.7 |
| 9.15 to 9.64 | 1.9 |

| Mean free path up to (nm) | Share of the particle conductivity |
| --- | --- |
| 0.060 | 0.2% |
| 0.12 | 2.9% |
| 0.24 | 17.4% |
| 0.48 | 43.9% |
| 0.96 | 69.0% |
| 1.9 | 85.2% |
| 3.9 | 91.8% |
| 7.7 | 94.7% |

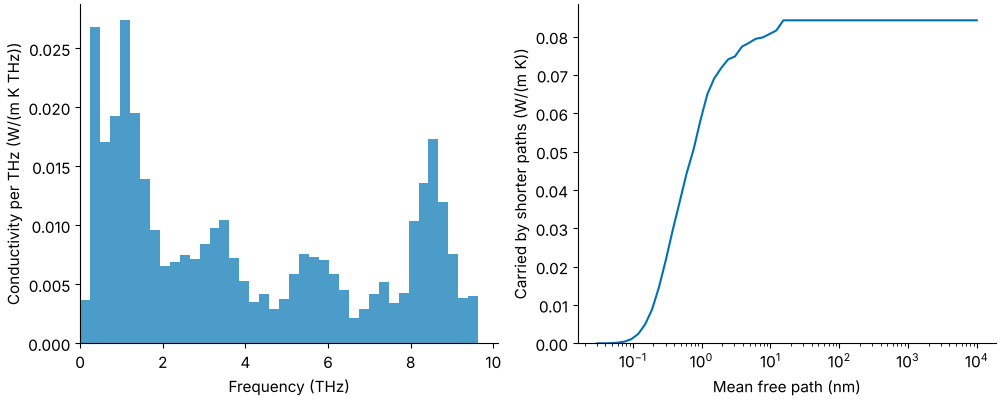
Which phonons of S56 carry the particle part of the conductivity at 300 K, by frequency (left) and accumulated over mean free path (right). Half of it comes from under 3.2 THz, and half from paths shorter than 0.57 nm.

Walls a distance L apart add a rate of about v/L to each mode. This is the mean conductivity with them, taking the terms between branches as unchanged, beside that of an isotopically pure crystal.

| T (K) | Large crystal | L = 10 nm | L = 30 nm | L = 100 nm | L = 1,000 nm | No isotopes |
| --- | --- | --- | --- | --- | --- | --- |
| 100 | 0.528 | 0.482 | 0.505 | 0.519 | 0.527 | 0.532 |
| 300 | 0.573 | 0.564 | 0.569 | 0.571 | 0.572 | 0.574 |
| 600 | 0.528 | 0.525 | 0.527 | 0.527 | 0.528 | 0.528 |

#### Convergence

At 300 K, as means over directions in W/(m K):

| Run | Wave vectors | Range of the constants (Å) | As particles | Between branches | Total |
| --- | --- | --- | --- | --- | --- |
| Main | 147 | 6.70 | 0.084 | 0.488 | 0.573 |
| Coarser mesh | 25 | 6.70 | 0.078 | 0.487 | 0.565 |
| Coarser mesh and shorter range | 25 | 5.49 | 0.075 | 0.487 | 0.563 |

The runs' differences give an error bar on the mean at 300 K. Where the finer mesh gives more, what a mesh misses is taken to go as its spacing.

| Source | Arithmetic | Change (W/(m K)) |
| --- | --- | --- |
| Mesh, carried on to an endless one | (0.573 − 0.565)/(∛(147/25) − 1) | 0.010 |
| Range of the constants | 0.563 − 0.565 | −0.002 |

The root of the sum of their squares is 0.010 W/(m K).

A finite mesh misses the longest sound waves, and relaxation times treat collisions that keep the crystal momentum as if they resisted the flow. Both tend to make the value too low, and leaving out four-phonon scattering and defects makes it too high.

### The polymorph's values

At 300 K the mean is 0.573 ± 0.010 W/(m K). That bar is the mean's alone, and covers the mesh and the range of the third-order constants, but those constants weren't tested against DFT for S56. It doesn't cover the harmonic supercell's size, four-phonon scattering, the shift of frequencies with temperature or defects, which may matter more.

At 300 K S56 conducts 0.597, 0.641 and 0.480 W/(m K) along its conventional axes a, b and c. Half of its particle part comes from mean free paths under 0.57 nm, and grains of 30 nm would bring the mean down to 0.569 W/(m K).

In S56 the modes' widths at 300 K average 9% of their frequencies, counting none as over 100%, and modes wider than their frequency hold 0.0% of the heat capacity. The theory takes the widths to be small, so the value is far rougher than its bar. The potential has no spins, so magnetic order, its heat capacity and its coupling to the lattice are left out. In S56 43% of the rms force at 300 K isn't harmonic, so its values at that temperature and above are rough. For Ag in S56 41% of the rms force isn't harmonic at 100 K, so that element's motion is rough from there. No separate long-range electric term is added to the phonons, so the splitting of longitudinal from transverse optical modes is missing at Γ and rough near it. The values are for a perfect crystal, and assume that the phase survives at each temperature.

Relaxed in the learned potential, S56 has the same structure as S68, with no atom over 0.01 Å from its counterpart. So these values are that one structure's, and can't tell those polymorphs apart.



Further known sources of error: the mesh of k-points or wave vectors.

## Inelastic neutron scattering of polymorph S56

The phonons here are calculated in the learned interatomic potential that was used for the structure search.

A neutron that creates a phonon loses that phonon's energy, so the scattering at each momentum transfer Q maps the spectrum. For one mode of angular frequency ω and eigenvector e, the strength is |Σ b·exp(−Q·U·Q/2)·(Q·e)/√m|²·(n + 1)·ħ/(2ω). Σ runs over the primitive cell's N atoms, b is the natural element's coherent scattering length in pymatgen's table, U the atom's mean square displacement, m its mass and n the mode's occupation. The dynamical matrix is taken at Q with the atoms' positions in its phases, so e already holds the phase factor through which the atoms interfere. S(Q, E) is the sum of the strengths in an energy bin, averaged over the directions of Q, and divided by N and by the bin's width. Modes under 0.1 THz are left out.

### Polymorph S56

The phonons are the learned potential's, from a supercell of 1702 atoms. In each of 40 shells of Q, 0.25 1/Å thick, 100 vectors were drawn at random. The table gives S(Q, E) in thousandths of fm² per meV and atom, averaged over ranges of Q in 1/Å. Empty rows are skipped. Below the optical modes the scattering comes from few of the vectors, and is the least sure. Warming fills the low modes, but its thermal factor also weakens every one-phonon line, so the warm spectrum can lie under the cold one at high energies.

| Energy (meV) | 20 K, Q 0 to 2 | 20 K, Q 2 to 4 | 20 K, Q 4 to 6 | 20 K, Q 6 to 8 | 20 K, Q 8 to 10 | 300 K, Q 2 to 10 |
| --- | --- | --- | --- | --- | --- | --- |
| 0.0 to 1.0 | 1.1 | 18.4 | 74.0 | 61.9 | 129.3 | 297.1 |
| 1.0 to 2.1 | 2.3 | 69.2 | 128.5 | 186.7 | 271.9 | 543.3 |
| 2.1 to 3.1 | 9.7 | 141.7 | 343.3 | 582.1 | 858.9 | 959.4 |
| 3.1 to 4.2 | 7.6 | 111.7 | 260.4 | 479.4 | 642.9 | 696.0 |
| 4.2 to 5.2 | 13.5 | 166.5 | 376.0 | 639.8 | 904.4 | 878.9 |
| 5.2 to 6.3 | 20.7 | 200.8 | 501.3 | 849.6 | 1153.3 | 980.0 |
| 6.3 to 7.3 | 19.9 | 193.8 | 476.6 | 791.5 | 1155.0 | 846.6 |
| 7.3 to 8.4 | 18.8 | 172.6 | 428.4 | 695.8 | 1022.7 | 678.7 |
| 8.4 to 9.4 | 15.7 | 144.3 | 362.1 | 598.9 | 835.1 | 527.2 |
| 9.4 to 10.5 | 15.9 | 131.0 | 309.5 | 545.9 | 773.9 | 437.0 |
| 10.5 to 11.5 | 13.5 | 113.9 | 282.4 | 477.0 | 677.0 | 372.2 |
| 11.5 to 12.6 | 13.0 | 111.8 | 287.6 | 506.7 | 706.4 | 365.6 |
| 12.6 to 13.6 | 11.8 | 100.4 | 253.7 | 443.3 | 611.6 | 306.3 |
| 13.6 to 14.7 | 9.5 | 80.5 | 203.9 | 342.6 | 471.7 | 229.1 |
| 14.7 to 15.7 | 8.1 | 64.5 | 170.4 | 295.3 | 406.3 | 186.6 |
| 15.7 to 16.8 | 7.9 | 60.6 | 154.9 | 261.0 | 393.3 | 165.0 |
| 16.8 to 17.8 | 8.6 | 59.6 | 146.0 | 270.2 | 370.6 | 154.0 |
| 17.8 to 18.9 | 8.3 | 56.7 | 143.9 | 262.5 | 357.5 | 145.2 |
| 18.9 to 19.9 | 9.6 | 63.2 | 159.4 | 284.2 | 402.3 | 154.9 |
| 19.9 to 21.0 | 10.6 | 73.2 | 191.5 | 333.7 | 458.7 | 179.3 |
| 21.0 to 22.0 | 8.6 | 59.2 | 151.5 | 275.0 | 377.1 | 142.7 |
| 22.0 to 23.1 | 7.7 | 50.2 | 126.0 | 224.5 | 311.7 | 115.1 |
| 23.1 to 24.1 | 6.7 | 42.9 | 110.1 | 184.9 | 262.4 | 95.0 |
| 24.1 to 25.2 | 6.3 | 33.9 | 93.2 | 153.0 | 218.8 | 75.6 |
| 25.2 to 26.2 | 7.5 | 38.8 | 100.0 | 174.9 | 250.0 | 84.2 |
| 26.2 to 27.3 | 6.1 | 30.4 | 74.7 | 128.9 | 191.3 | 63.6 |
| 27.3 to 28.3 | 7.2 | 32.5 | 84.3 | 150.7 | 223.7 | 73.8 |
| 28.3 to 29.3 | 8.2 | 34.4 | 93.0 | 168.4 | 240.3 | 81.5 |
| 29.3 to 30.4 | 6.4 | 28.4 | 73.2 | 129.0 | 198.5 | 65.3 |
| 30.4 to 31.4 | 5.5 | 25.0 | 63.4 | 117.4 | 174.5 | 56.8 |
| 31.4 to 32.5 | 4.8 | 21.8 | 52.9 | 96.5 | 151.5 | 47.8 |
| 32.5 to 33.5 | 3.7 | 15.6 | 40.0 | 77.3 | 110.0 | 35.2 |
| 33.5 to 34.6 | 2.6 | 12.1 | 30.5 | 56.9 | 82.8 | 26.2 |
| 34.6 to 35.6 | 1.6 | 7.4 | 17.8 | 33.7 | 50.4 | 15.3 |
| 35.6 to 36.7 | 1.0 | 5.2 | 13.5 | 21.2 | 35.8 | 10.7 |
| 36.7 to 37.7 | 0.4 | 2.4 | 5.7 | 9.2 | 14.4 | 4.5 |
| 37.7 to 38.8 | 0.2 | 1.3 | 3.7 | 5.7 | 9.1 | 2.8 |
| 38.8 to 39.8 | 0.3 | 1.6 | 3.0 | 5.1 | 8.2 | 2.5 |
| 39.8 to 40.9 | 0.0 | 0.1 | 0.2 | 0.4 | 0.5 | 0.2 |

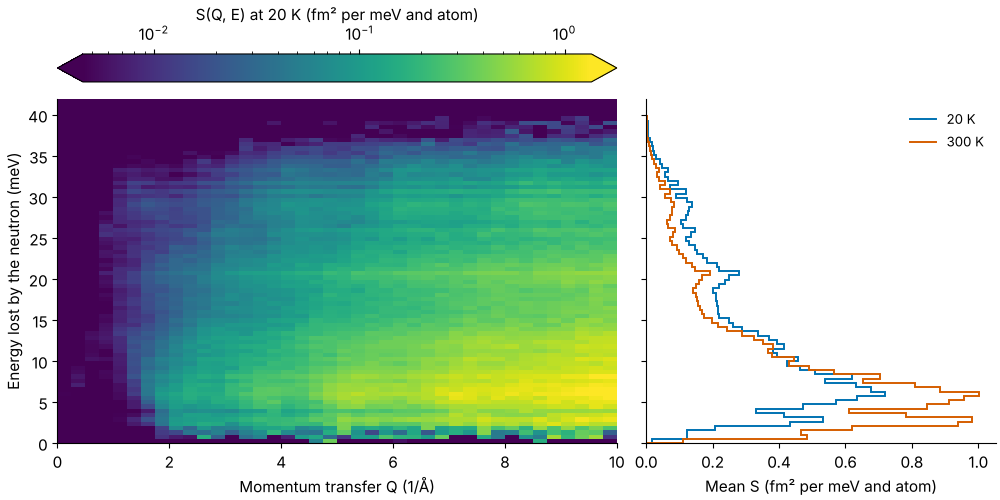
The coherent one-phonon scattering by a powder of S56 at 20 K (left, on a logarithmic scale), and its mean over Q from 2 to 10 1/Å at two temperatures (right). The speckle comes from sampling 100 vectors in each shell of Q.

These are the peaks of the mean spectrum at 20 K. A peak is a bin, 0.52 meV wide, that stands over three combined standard errors above the dip between it and any higher one. The search starts after the first bin that lies wholly above 0.1 THz, and at most the ten highest are listed.

| Energy (meV) | THz | S (fm² per meV and atom) | Standard error of S over ten batches of directions |
| --- | --- | --- | --- |
| 2.9 | 0.70 | 0.5311 | ±0.0076 |
| 6.0 | 1.46 | 0.7189 | ±0.0135 |
| 8.1 | 1.96 | 0.6207 | ±0.0094 |
| 10.2 | 2.47 | 0.4571 | ±0.0074 |
| 11.8 | 2.85 | 0.4136 | ±0.0053 |
| 20.7 | 5.01 | 0.2807 | ±0.0034 |
| 25.9 | 6.27 | 0.1457 | ±0.0017 |
| 29.1 | 7.03 | 0.1385 | ±0.0024 |
| 30.7 | 7.41 | 0.1184 | ±0.0020 |
| 31.7 | 7.67 | 0.0943 | ±0.0017 |

### Limits

As a test, six supercells were drawn from the harmonic phonons' own distribution of displacements, with zero-point motion. This is the rms force that the harmonic constants miss in them, as a share of the whole, at the first of 100, 300 and 600 K where it passes 40%. The test's supercell is smaller than the phonons', and has harmonic constants of its own. A large share need not shift an element's mean frequency much.

| T (K) | All atoms of S56 | Na | Cl | K | Ca | Ag | Hg |
| --- | --- | --- | --- | --- | --- | --- | --- |
| 100 | 24% | 29% | 24% | 22% | 22% | 41% | 33% |
| 300 | 43% | 47% | 38% | 37% | 35% | 68% | 78% |

The bars cover the sampling alone. Incoherent scattering, absorption, scattering by several phonons and the modes' widths are left out, as is which Q and E an instrument can reach. In S56 43% of the rms force at 300 K isn't harmonic, so its values at that temperature and above are rough. For Ag in S56 41% of the rms force isn't harmonic at 100 K, so that element's motion is rough from there. No separate long-range electric term is added to the phonons, so the splitting of longitudinal from transverse optical modes is missing at Γ and rough near it. Neutrons are strongly absorbed by natural Hg, and that absorption is left out. The potential has no spins, and magnetic scattering is left out.

Relaxed in the learned potential, S56 has the same structure as S68, with no atom over 0.01 Å from its counterpart. So these values are that one structure's, and can't tell those polymorphs apart.

## Powder patterns and thermal motion of polymorph S56

DFT here is VASP in r²SCAN+rVV10.

The phonons here are calculated in the learned interatomic potential that was used for the structure search.

A powder pattern is how a laboratory would recognise the phase. The lines' places follow from the cell by Bragg's law, λ = 2d sin θ, and their strengths from the structure factor F = Σ f·exp(−2π² g·U·g)·exp(2πi g·r), summed over the atoms. Here g is the reciprocal vector of length 1/d, r an atom's place, U its tensor of mean square displacements, and f its scattering strength. For X-rays f starts at the atomic number and falls with sin θ/λ, and for neutrons it's a fixed length, which doesn't grow with the atomic number. Both come from standard tables for neutral, natural atoms. The wavelength is set to λ = 1.5406 Å (copper Kα₁) throughout.

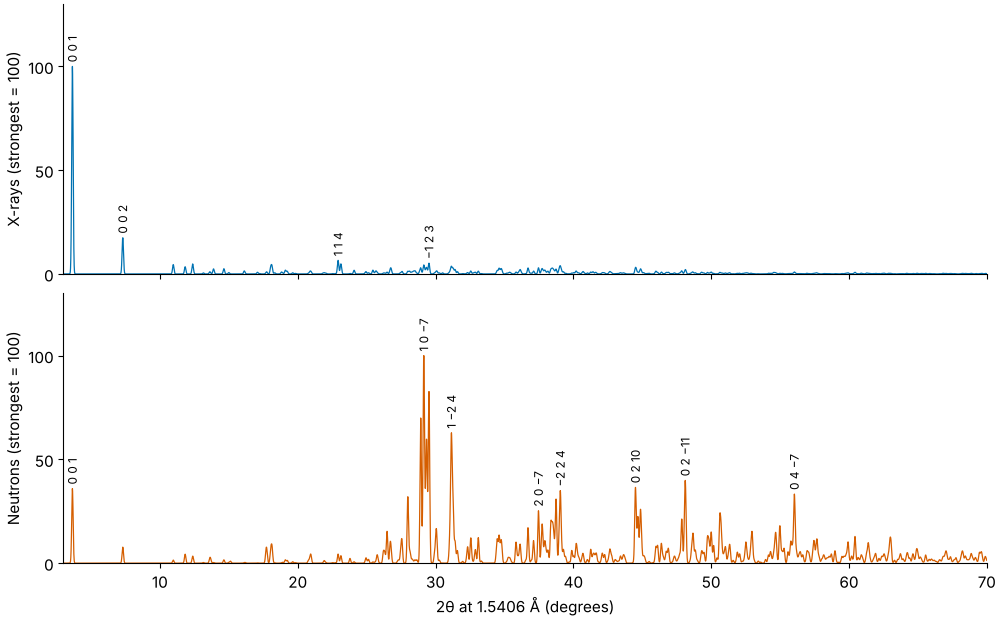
The calculated powder pattern of S56, for X-rays (top) and neutrons (bottom). Lines are given a full width of 0.12°, and some strong peaks are labelled, in the conventional cell of S56, by the reflection that adds the most at their top.

### Polymorph S56

DFT's static cell, in P1, has a = 6.694, b = 7.398 and c = 24.091 Å, with α = 89.7°, β = 89.5° and γ = 89.9°. The thermal strain comes from the learned potential's phonons in twelve strained cells. To first order it is the elastic compliance times Σ E·γ/V, where E is a mode's energy with its zero-point part, γ its Grüneisen tensor and V the volume. At 300 K that gives 0.48%, 1.02% and 0.37% along a, b and c. The cell then has a = 6.726, b = 7.474 and c = 24.181 Å, with α = 89.7°, β = 89.5° and γ = 89.8°, which is 1.9% larger in volume. The fractional coordinates are left as DFT's.

#### Thermal motion

An atom of mass m has U = Σ E·e·e*/(m·ω²), averaged over the mesh's wave vectors and summed over the branches, where E is a mode's energy with its zero-point part and e the atom's part of its eigenvector. These come from the learned potential's harmonic phonons, on a mesh of 12×10×4. A finite mesh misses a little of the longest waves' motion. At 300 K the distinct sites have the following, in Å², with B = 8π²U for the mean.

| Element and Wyckoff letter | x | y | z | Least U | Middle | Greatest | Mean U | B |
| --- | --- | --- | --- | --- | --- | --- | --- | --- |
| Na a | 0.4656 | 0.3147 | 0.6397 | 0.0196 | 0.0282 | 0.0362 | 0.0280 | 2.21 |
| Na a | 0.9320 | 0.5336 | 0.5003 | 0.0234 | 0.0281 | 0.0513 | 0.0343 | 2.70 |
| Cl a | 0.7330 | 0.8553 | 0.5034 | 0.0279 | 0.0346 | 0.0507 | 0.0377 | 2.98 |
| Cl a | 0.5954 | 0.3475 | 0.5295 | 0.0231 | 0.0251 | 0.0392 | 0.0291 | 2.30 |
| Cl a | 0.0972 | 0.2306 | 0.4556 | 0.0181 | 0.0263 | 0.0392 | 0.0279 | 2.20 |
| Cl a | 0.2328 | 0.7564 | 0.4671 | 0.0198 | 0.0240 | 0.0302 | 0.0247 | 1.95 |
| Cl a | 0.7271 | 0.5850 | 0.0880 | 0.0137 | 0.0198 | 0.0396 | 0.0243 | 1.92 |
| Cl a | 0.7194 | 0.0858 | 0.0874 | 0.0144 | 0.0201 | 0.0385 | 0.0243 | 1.92 |
| Cl a | 0.2933 | 0.0210 | 0.8971 | 0.0134 | 0.0206 | 0.0522 | 0.0287 | 2.27 |
| Cl a | 0.1496 | 0.5100 | 0.8949 | 0.0137 | 0.0201 | 0.0609 | 0.0315 | 2.49 |
| Cl a | 0.6357 | 0.0858 | 0.3724 | 0.0175 | 0.0241 | 0.0523 | 0.0313 | 2.47 |
| Cl a | 0.8285 | 0.6010 | 0.3785 | 0.0171 | 0.0194 | 0.0457 | 0.0274 | 2.16 |
| Cl a | 0.1257 | 0.4920 | 0.6031 | 0.0255 | 0.0292 | 0.0326 | 0.0291 | 2.30 |
| Cl a | 0.3380 | 0.9694 | 0.6290 | 0.0220 | 0.0264 | 0.0325 | 0.0270 | 2.13 |
| Cl a | 0.2737 | 0.0424 | 0.1756 | 0.0134 | 0.0197 | 0.0566 | 0.0299 | 2.36 |
| Cl a | 0.1690 | 0.5434 | 0.1782 | 0.0140 | 0.0200 | 0.0550 | 0.0296 | 2.34 |
| Cl a | 0.6570 | 0.6384 | 0.8149 | 0.0140 | 0.0212 | 0.0307 | 0.0219 | 1.73 |
| Cl a | 0.7747 | 0.1060 | 0.8163 | 0.0137 | 0.0248 | 0.0285 | 0.0223 | 1.76 |
| Cl a | 0.7772 | 0.8017 | 0.9543 | 0.0138 | 0.0184 | 0.0559 | 0.0294 | 2.32 |
| Cl a | 0.6712 | 0.3046 | 0.9529 | 0.0135 | 0.0194 | 0.0555 | 0.0295 | 2.33 |
| Cl a | 0.2286 | 0.2625 | 0.0425 | 0.0141 | 0.0200 | 0.0393 | 0.0245 | 1.93 |
| Cl a | 0.2177 | 0.7605 | 0.0421 | 0.0138 | 0.0205 | 0.0393 | 0.0245 | 1.94 |
| Cl a | 0.7820 | 0.8218 | 0.2334 | 0.0140 | 0.0215 | 0.0554 | 0.0303 | 2.39 |
| Cl a | 0.6494 | 0.3307 | 0.2332 | 0.0137 | 0.0207 | 0.0660 | 0.0335 | 2.64 |
| Cl a | 0.3504 | 0.2444 | 0.7519 | 0.0168 | 0.0180 | 0.0379 | 0.0242 | 1.91 |
| Cl a | 0.1547 | 0.7697 | 0.7565 | 0.0157 | 0.0205 | 0.0379 | 0.0247 | 1.95 |
| Cl a | 0.7922 | 0.1029 | 0.6723 | 0.0194 | 0.0240 | 0.0336 | 0.0257 | 2.03 |
| Cl a | 0.6492 | 0.6280 | 0.6666 | 0.0166 | 0.0242 | 0.0326 | 0.0244 | 1.93 |
| Cl a | 0.1466 | 0.2106 | 0.3145 | 0.0146 | 0.0231 | 0.0353 | 0.0243 | 1.92 |
| Cl a | 0.2597 | 0.7414 | 0.3166 | 0.0139 | 0.0253 | 0.0274 | 0.0222 | 1.75 |
| K a | 0.4257 | 0.4459 | 0.4009 | 0.0211 | 0.0255 | 0.0438 | 0.0302 | 2.38 |
| K a | 0.9469 | 0.4104 | 0.7364 | 0.0202 | 0.0225 | 0.0444 | 0.0290 | 2.29 |
| Ca a | 0.9954 | 0.9372 | 0.3922 | 0.0168 | 0.0175 | 0.0361 | 0.0235 | 1.85 |
| Ca a | 0.9820 | 0.8257 | 0.8567 | 0.0149 | 0.0158 | 0.0174 | 0.0161 | 1.27 |
| Ca a | 0.4767 | 0.3292 | 0.8543 | 0.0148 | 0.0156 | 0.0185 | 0.0163 | 1.29 |
| Ca a | 0.4641 | 0.3414 | 0.1327 | 0.0146 | 0.0157 | 0.0193 | 0.0166 | 1.31 |
| Ca a | 0.9777 | 0.8394 | 0.1333 | 0.0146 | 0.0163 | 0.0192 | 0.0167 | 1.32 |
| Ca a | 0.4708 | 0.0219 | 0.2743 | 0.0161 | 0.0167 | 0.0189 | 0.0172 | 1.36 |
| Ca a | 0.9655 | 0.5158 | 0.2768 | 0.0147 | 0.0164 | 0.0190 | 0.0167 | 1.32 |
| Ca a | 0.5273 | 0.9063 | 0.7350 | 0.0162 | 0.0174 | 0.0237 | 0.0191 | 1.51 |
| Ca a | 0.4809 | 0.0064 | 0.9980 | 0.0146 | 0.0156 | 0.0193 | 0.0165 | 1.30 |
| Ca a | 0.9661 | 0.5039 | 0.9981 | 0.0145 | 0.0160 | 0.0190 | 0.0165 | 1.30 |
| Ag a | 0.3833 | 0.0519 | 0.5152 | 0.0227 | 0.0324 | 0.1090 | 0.0547 | 4.32 |
| Ag a | 0.4530 | 0.6774 | 0.5632 | 0.0244 | 0.0277 | 0.0424 | 0.0315 | 2.49 |
| Ag a | 0.9915 | 0.8002 | 0.6432 | 0.0259 | 0.0287 | 0.0720 | 0.0422 | 3.33 |
| Hg a | 0.9679 | 0.0941 | 0.5612 | 0.0244 | 0.0544 | 0.0611 | 0.0466 | 3.68 |

| T (K) | Mean U of Na | Mean U of Cl | Mean U of K | Mean U of Ca | Mean U of Ag | Mean U of Hg |
| --- | --- | --- | --- | --- | --- | --- |
| 0 | 0.0059 | 0.0044 | 0.0046 | 0.0031 | 0.0034 | 0.0028 |
| 100 | 0.0118 | 0.0100 | 0.0107 | 0.0066 | 0.0146 | 0.0157 |
| 200 | 0.0212 | 0.0185 | 0.0200 | 0.0119 | 0.0286 | 0.0311 |
| 300 | 0.0311 | 0.0273 | 0.0296 | 0.0175 | 0.0428 | 0.0466 |
| 400 | 0.0412 | 0.0362 | 0.0393 | 0.0231 | 0.0570 | 0.0621 |
| 600 | 0.0614 | 0.0540 | 0.0587 | 0.0345 | 0.0854 | 0.0931 |
| 900 | 0.0919 | 0.0809 | 0.0879 | 0.0516 | 0.1280 | 0.1396 |

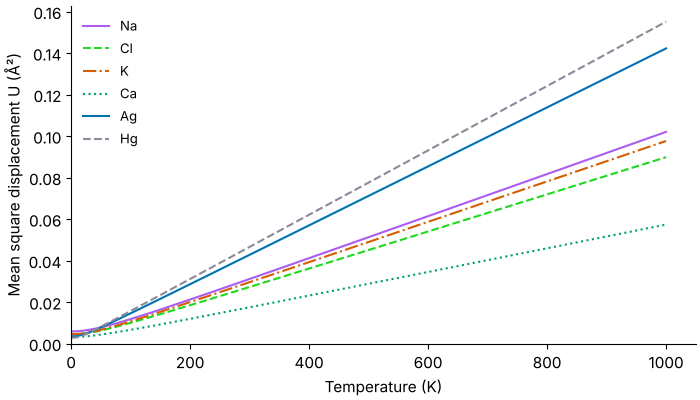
The harmonic mean square displacement along one direction in S56, averaged over directions and over each element's atoms. What remains at 0 K is zero-point motion.

#### The strongest X-ray line, worked through

For 0 0 1, d = 24.1796 Å, so 2θ = 3.65° and sin θ/λ = 0.0207 per Å. Each element's sum is over its atoms in the calculated cell of 46, and holds their phases and thermal factors.

| Element | f (electrons) | Sum, real part | Imaginary part |
| --- | --- | --- | --- |
| Na | 10.91 | −1.636 | −0.770 |
| Cl | 16.91 | 0.491 | 0.173 |
| K | 18.84 | −0.896 | −0.412 |
| Ca | 19.83 | 3.378 | 1.487 |
| Ag | 46.85 | −2.535 | −1.263 |
| Hg | 79.77 | −0.926 | −0.375 |

Adding f times each sum gives |F| = 168.6 electrons. The line's strength is |F|² times the number of equivalent reflections, 2, times the Lorentz and polarisation factor (1 + cos²2θ)/(sin²θ·cos θ) = 1967.6. Neutrons have the same form without the factor 1 + cos²2θ.

#### Lines

From 2θ = 3.1° to 70°, 428 distinct reflections reach 1% of the strongest for X-rays or for neutrons. These are the 150 strongest. Reflections that overlap are listed apart.

| h k l | d (Å) | 2θ (°) | Equivalents | X-ray F (electrons) | X-ray strength (strongest = 100) | Neutron F (fm) | Neutron strength (strongest = 100) |
| --- | --- | --- | --- | --- | --- | --- | --- |
| 0 0 1 | 24.1796 | 3.65 | 2 | 168.6 | 100.0 | 17.3 | 41.6 |
| 0 0 2 | 12.0898 | 7.31 | 2 | 141.2 | 17.4 | 16.0 | 8.9 |
| 0 0 3 | 8.0599 | 10.97 | 2 | 108.0 | 4.5 | 10.5 | 1.7 |
| 0 1 0 | 7.4737 | 11.83 | 2 | 102.3 | 3.5 | 19.4 | 5.0 |
| 0 1 1 | 7.1502 | 12.37 | 2 | 109.7 | 3.6 | 14.6 | 2.6 |
| 1 1 0 | 5.0076 | 17.70 | 2 | 47.4 | 0.3 | 28.3 | 4.8 |
| 1 −1 0 | 4.9916 | 17.75 | 2 | 76.1 | 0.8 | 30.7 | 5.6 |
| 1 1 1 | 4.9135 | 18.04 | 2 | 140.3 | 2.8 | 34.2 | 6.8 |
| −1 1 1 | 4.8850 | 18.15 | 2 | 98.4 | 1.3 | 28.7 | 4.7 |
| 1 1 4 | 3.8757 | 22.93 | 2 | 276.6 | 6.5 | 37.3 | 5.0 |
| −1 1 4 | 3.8421 | 23.13 | 2 | 231.9 | 4.5 | 33.6 | 4.0 |
| 0 0 7 | 3.4542 | 25.77 | 2 | 82.8 | 0.5 | 38.2 | 4.2 |
| 0 2 3 | 3.3965 | 26.22 | 2 | 78.0 | 0.4 | 46.5 | 6.1 |
| 0 2 −3 | 3.3839 | 26.32 | 2 | 78.3 | 0.4 | 44.3 | 5.5 |
| 2 0 0 | 3.3631 | 26.48 | 2 | 118.4 | 0.9 | 80.3 | 17.7 |
| 2 0 1 | 3.3353 | 26.71 | 2 | 161.6 | 1.6 | 59.1 | 9.4 |
| 2 0 −1 | 3.3268 | 26.78 | 2 | 184.4 | 2.1 | 45.1 | 5.5 |
| 1 2 1 | 3.2453 | 27.46 | 2 | 50.5 | 0.1 | 39.3 | 4.0 |
| 1 2 −1 | 3.2377 | 27.53 | 2 | 44.5 | 0.1 | 45.1 | 5.2 |
| 1 −2 1 | 3.2329 | 27.57 | 2 | 58.1 | 0.2 | 54.4 | 7.5 |
| 0 2 4 | 3.1855 | 27.99 | 2 | 149.1 | 1.2 | 121.9 | 36.8 |
| 0 2 −4 | 3.1716 | 28.11 | 2 | 148.9 | 1.2 | 43.2 | 4.6 |
| 1 0 7 | 3.0844 | 28.92 | 2 | 229.7 | 2.8 | 186.2 | 80.7 |
| 2 −1 0 | 3.0632 | 29.13 | 2 | 97.9 | 0.5 | 78.9 | 14.3 |
| 1 0 −7 | 3.0612 | 29.15 | 2 | 269.3 | 3.7 | 208.9 | 100.0 |
| 2 1 1 | 3.0501 | 29.26 | 2 | 140.8 | 1.0 | 88.2 | 17.7 |
| 2 1 −1 | 3.0421 | 29.34 | 2 | 103.3 | 0.5 | 62.2 | 8.8 |
| 2 −1 1 | 3.0413 | 29.34 | 2 | 120.5 | 0.7 | 84.3 | 16.1 |
| 1 2 3 | 3.0403 | 29.35 | 2 | 176.6 | 1.6 | 127.8 | 37.0 |
| −2 1 1 | 3.0364 | 29.39 | 2 | 62.3 | 0.2 | 49.9 | 5.6 |
| 1 −2 3 | 3.0241 | 29.51 | 2 | 160.5 | 1.3 | 109.5 | 26.8 |
| −1 2 3 | 3.0236 | 29.52 | 2 | 200.9 | 2.0 | 129.3 | 37.4 |
| 1 2 −3 | 3.0217 | 29.54 | 2 | 177.9 | 1.6 | 120.0 | 32.2 |
| 2 1 2 | 2.9836 | 29.92 | 2 | 97.3 | 0.5 | 45.5 | 4.5 |
| 2 −1 2 | 2.9739 | 30.02 | 2 | 108.8 | 0.6 | 68.0 | 10.0 |
| 2 1 −2 | 2.9687 | 30.08 | 2 | 125.1 | 0.8 | 72.9 | 11.5 |
| 2 1 3 | 2.8795 | 31.03 | 2 | 130.3 | 0.8 | 75.1 | 11.5 |
| 1 −2 4 | 2.8711 | 31.13 | 2 | 216.2 | 2.1 | 141.2 | 40.4 |
| 1 2 −4 | 2.8663 | 31.18 | 2 | 184.2 | 1.5 | 133.8 | 36.1 |
| 2 1 −3 | 2.8594 | 31.26 | 2 | 96.2 | 0.4 | 60.5 | 7.4 |
| −2 1 3 | 2.8572 | 31.28 | 2 | 218.4 | 2.1 | 104.8 | 22.0 |
| 1 −1 7 | 2.8453 | 31.42 | 2 | 218.1 | 2.1 | 76.3 | 11.6 |
| 1 1 −7 | 2.8299 | 31.59 | 2 | 158.7 | 1.1 | 56.5 | 6.3 |
| 1 0 8 | 2.7665 | 32.33 | 2 | 121.5 | 0.6 | 67.3 | 8.5 |
| 2 1 4 | 2.7493 | 32.54 | 2 | 87.3 | 0.3 | 50.1 | 4.7 |
| 0 2 6 | 2.7468 | 32.57 | 2 | 107.8 | 0.5 | 54.8 | 5.6 |
| 1 2 5 | 2.7206 | 32.90 | 2 | 123.5 | 0.6 | 60.9 | 6.8 |
| −1 2 5 | 2.7040 | 33.10 | 2 | 143.5 | 0.8 | 84.2 | 12.8 |
| 1 1 8 | 2.5994 | 34.48 | 2 | 206.4 | 1.5 | 81.9 | 11.2 |
| 1 −1 8 | 2.5896 | 34.61 | 2 | 272.6 | 2.6 | 92.8 | 14.3 |
| −1 1 8 | 2.5813 | 34.73 | 2 | 188.7 | 1.3 | 65.0 | 7.0 |
| 1 1 −8 | 2.5761 | 34.80 | 2 | 219.9 | 1.7 | 70.6 | 8.2 |
| 2 2 0 | 2.5038 | 35.84 | 2 | 148.9 | 0.7 | 79.9 | 10.0 |
| 2 −2 1 | 2.4835 | 36.14 | 2 | 227.7 | 1.7 | 76.5 | 9.0 |
| 2 2 −2 | 2.4468 | 36.70 | 2 | 175.2 | 1.0 | 64.7 | 6.3 |
| 2 −2 2 | 2.4460 | 36.71 | 2 | 236.7 | 1.7 | 82.4 | 10.1 |
| 2 0 7 | 2.4209 | 37.11 | 2 | 192.3 | 1.1 | 88.3 | 11.4 |
| 2 0 −7 | 2.3985 | 37.47 | 2 | 263.1 | 2.1 | 111.6 | 17.9 |
| 2 2 3 | 2.3980 | 37.47 | 2 | 173.6 | 0.9 | 88.9 | 11.4 |
| 1 2 7 | 2.3856 | 37.68 | 2 | 113.3 | 0.4 | 55.0 | 4.3 |
| −2 2 3 | 2.3816 | 37.74 | 2 | 234.4 | 1.6 | 108.2 | 16.6 |
| 1 −2 7 | 2.3720 | 37.90 | 2 | 128.0 | 0.5 | 51.4 | 3.7 |
| 1 −1 9 | 2.3693 | 37.95 | 2 | 193.4 | 1.1 | 64.3 | 5.8 |
| 1 2 −7 | 2.3647 | 38.02 | 2 | 83.6 | 0.2 | 57.0 | 4.6 |
| 1 1 −9 | 2.3574 | 38.14 | 2 | 168.7 | 0.8 | 53.6 | 4.0 |
| 0 2 −8 | 2.3444 | 38.36 | 2 | 267.9 | 2.0 | 121.9 | 20.5 |
| 1 3 0 | 2.3386 | 38.46 | 2 | 275.6 | 2.1 | 109.4 | 16.4 |
| 1 −3 0 | 2.3337 | 38.55 | 2 | 235.3 | 1.6 | 102.0 | 14.2 |
| 1 3 1 | 2.3295 | 38.62 | 2 | 166.5 | 0.8 | 61.0 | 5.1 |
| 1 3 −1 | 2.3260 | 38.68 | 2 | 88.4 | 0.2 | 51.0 | 3.5 |
| −1 3 1 | 2.3232 | 38.73 | 2 | 140.7 | 0.5 | 60.0 | 4.9 |
| 1 −3 1 | 2.3226 | 38.74 | 2 | 139.7 | 0.5 | 75.6 | 7.7 |
| 2 2 4 | 2.3216 | 38.76 | 2 | 206.2 | 1.2 | 127.8 | 22.1 |
| 2 −2 4 | 2.3099 | 38.96 | 2 | 253.7 | 1.8 | 88.5 | 10.5 |
| 2 2 −4 | 2.3049 | 39.05 | 2 | 291.7 | 2.3 | 111.9 | 16.7 |
| −2 2 4 | 2.3039 | 39.06 | 2 | 180.7 | 0.9 | 117.6 | 18.4 |
| 1 3 2 | 2.2994 | 39.15 | 2 | 186.7 | 0.9 | 62.1 | 5.1 |
| −1 3 2 | 2.2920 | 39.28 | 2 | 171.4 | 0.8 | 61.4 | 5.0 |
| 2 0 8 | 2.2585 | 39.88 | 2 | 129.2 | 0.4 | 73.9 | 7.0 |
| 1 3 3 | 2.2507 | 40.03 | 2 | 154.6 | 0.6 | 54.4 | 3.8 |
| −1 3 3 | 2.2424 | 40.18 | 2 | 166.2 | 0.7 | 62.2 | 4.9 |
| 2 0 −8 | 2.2377 | 40.27 | 2 | 101.5 | 0.3 | 61.5 | 4.8 |
| 0 2 9 | 2.1864 | 41.26 | 2 | 160.7 | 0.6 | 60.7 | 4.5 |
| 2 1 8 | 2.1654 | 41.68 | 2 | 85.9 | 0.2 | 56.6 | 3.8 |
| 2 2 −6 | 2.1171 | 42.67 | 2 | 158.1 | 0.6 | 55.2 | 3.5 |
| 3 1 3 | 2.0822 | 43.42 | 2 | 140.9 | 0.4 | 55.8 | 3.4 |
| 0 2 10 | 2.0346 | 44.49 | 2 | 320.3 | 2.1 | 182.6 | 35.3 |
| 3 1 4 | 2.0318 | 44.56 | 2 | 292.0 | 1.7 | 109.5 | 12.7 |
| 3 −1 4 | 2.0268 | 44.67 | 2 | 137.0 | 0.4 | 117.2 | 14.4 |
| 0 2 −10 | 2.0255 | 44.70 | 2 | 115.9 | 0.3 | 97.9 | 10.1 |
| 1 1 11 | 2.0204 | 44.82 | 2 | 189.8 | 0.7 | 76.8 | 6.2 |
| 3 1 −4 | 2.0186 | 44.86 | 2 | 175.5 | 0.6 | 121.6 | 15.4 |
| −3 1 4 | 2.0172 | 44.90 | 2 | 186.6 | 0.7 | 68.6 | 4.9 |
| 3 1 5 | 1.9717 | 45.99 | 2 | 196.6 | 0.7 | 80.7 | 6.5 |
| 3 −1 5 | 1.9667 | 46.12 | 2 | 188.9 | 0.7 | 83.0 | 6.9 |
| 3 1 −5 | 1.9567 | 46.37 | 2 | 104.8 | 0.2 | 62.0 | 3.8 |
| −3 1 5 | 1.9558 | 46.39 | 2 | 175.5 | 0.6 | 83.6 | 6.9 |
| 1 2 −10 | 1.9363 | 46.88 | 2 | 117.2 | 0.2 | 73.2 | 5.2 |
| 3 1 6 | 1.9047 | 47.71 | 2 | 157.0 | 0.4 | 69.6 | 4.6 |
| 3 −1 6 | 1.8998 | 47.84 | 2 | 232.9 | 0.9 | 99.9 | 9.3 |
| 0 2 11 | 1.8987 | 47.87 | 2 | 86.3 | 0.1 | 77.5 | 5.6 |
| 2 −3 4 | 1.8986 | 47.87 | 2 | 109.6 | 0.2 | 74.1 | 5.1 |
| 0 2 −11 | 1.8906 | 48.09 | 2 | 235.0 | 0.9 | 172.8 | 27.7 |
| 3 0 7 | 1.8887 | 48.14 | 2 | 118.7 | 0.2 | 71.9 | 4.8 |
| 3 1 −6 | 1.8884 | 48.15 | 2 | 187.8 | 0.6 | 110.2 | 11.2 |
| −3 1 6 | 1.8880 | 48.16 | 2 | 200.4 | 0.7 | 110.6 | 11.3 |
| 3 0 −7 | 1.8727 | 48.58 | 2 | 122.1 | 0.2 | 78.3 | 5.6 |
| 3 −2 3 | 1.8699 | 48.66 | 2 | 100.1 | 0.2 | 62.5 | 3.6 |
| 0 4 0 | 1.8684 | 48.70 | 2 | 171.1 | 0.5 | 106.4 | 10.3 |
| 3 2 4 | 1.8401 | 49.50 | 2 | 88.5 | 0.1 | 63.4 | 3.5 |
| 1 2 11 | 1.8319 | 49.73 | 2 | 136.6 | 0.3 | 107.8 | 10.2 |
| 3 −1 7 | 1.8288 | 49.82 | 2 | 23.2 | 0.0 | 81.5 | 5.8 |
| −3 2 4 | 1.8269 | 49.88 | 2 | 122.2 | 0.2 | 67.7 | 4.0 |
| −1 2 11 | 1.8227 | 50.00 | 2 | 135.4 | 0.3 | 112.3 | 11.0 |
| 0 4 3 | 1.8221 | 50.02 | 2 | 162.2 | 0.4 | 75.0 | 4.9 |
| 3 1 −7 | 1.8166 | 50.18 | 2 | 25.8 | 0.0 | 63.7 | 3.5 |
| −3 1 7 | 1.8165 | 50.18 | 2 | 116.5 | 0.2 | 79.0 | 5.4 |
| 1 4 0 | 1.8017 | 50.62 | 2 | 214.2 | 0.7 | 162.9 | 22.6 |
| 1 −4 0 | 1.7988 | 50.71 | 2 | 111.4 | 0.2 | 142.0 | 17.1 |
| 2 1 −11 | 1.7786 | 51.33 | 2 | 114.7 | 0.2 | 78.0 | 5.1 |
| 0 2 12 | 1.7772 | 51.37 | 2 | 133.0 | 0.3 | 77.8 | 5.0 |
| 3 1 8 | 1.7602 | 51.90 | 2 | 44.4 | 0.0 | 77.3 | 4.9 |
| 1 −4 3 | 1.7547 | 52.08 | 2 | 104.6 | 0.2 | 65.1 | 3.4 |
| 2 3 7 | 1.7412 | 52.51 | 2 | 143.7 | 0.3 | 108.6 | 9.4 |
| −2 3 7 | 1.7288 | 52.92 | 2 | 59.4 | 0.0 | 83.3 | 5.5 |
| 0 0 14 | 1.7271 | 52.98 | 2 | 13.2 | 0.0 | 104.0 | 8.5 |
| 2 3 −7 | 1.7269 | 52.98 | 2 | 78.1 | 0.1 | 78.5 | 4.9 |
| 2 −1 12 | 1.6884 | 54.29 | 2 | 65.9 | 0.1 | 68.2 | 3.5 |
| 1 0 14 | 1.6766 | 54.70 | 2 | 126.8 | 0.2 | 101.4 | 7.7 |
| 3 3 0 | 1.6692 | 54.97 | 2 | 58.4 | 0.0 | 74.2 | 4.1 |
| 1 0 −14 | 1.6691 | 54.97 | 2 | 72.1 | 0.1 | 105.5 | 8.3 |
| 2 −3 8 | 1.6684 | 54.99 | 2 | 84.4 | 0.1 | 93.3 | 6.5 |
| 3 −3 1 | 1.6603 | 55.28 | 2 | 40.0 | 0.0 | 69.0 | 3.5 |
| 2 −2 11 | 1.6525 | 55.57 | 2 | 48.4 | 0.0 | 81.1 | 4.8 |
| 0 4 7 | 1.6468 | 55.78 | 2 | 90.0 | 0.1 | 115.2 | 9.6 |
| 2 2 −11 | 1.6436 | 55.90 | 2 | 37.3 | 0.0 | 93.5 | 6.3 |
| 0 4 −7 | 1.6401 | 56.03 | 2 | 203.0 | 0.5 | 174.5 | 22.0 |
| 4 −1 0 | 1.6394 | 56.05 | 2 | 141.4 | 0.2 | 109.9 | 8.7 |
| 4 1 1 | 1.6390 | 56.07 | 2 | 98.0 | 0.1 | 97.4 | 6.8 |
| −4 1 3 | 1.6040 | 57.40 | 2 | 48.4 | 0.0 | 77.9 | 4.2 |
| 1 4 7 | 1.6022 | 57.47 | 2 | 75.4 | 0.1 | 108.6 | 8.2 |
| −3 1 10 | 1.5989 | 57.60 | 2 | 83.6 | 0.1 | 72.7 | 3.7 |
| −1 4 7 | 1.5968 | 57.68 | 2 | 152.8 | 0.3 | 124.3 | 10.6 |
| 2 0 14 | 1.5422 | 59.93 | 2 | 214.9 | 0.5 | 117.9 | 9.0 |
| 2 0 −14 | 1.5306 | 60.43 | 2 | 231.6 | 0.5 | 141.7 | 12.9 |
| 3 3 7 | 1.5090 | 61.39 | 2 | 140.6 | 0.2 | 103.5 | 6.7 |
| 2 −1 14 | 1.5086 | 61.41 | 2 | 63.4 | 0.0 | 74.8 | 3.5 |
| −3 3 7 | 1.4969 | 61.94 | 2 | 138.5 | 0.2 | 79.0 | 3.9 |
| 2 −4 7 | 1.4750 | 62.96 | 2 | 90.2 | 0.1 | 104.9 | 6.6 |
| 2 4 −7 | 1.4732 | 63.05 | 2 | 123.4 | 0.1 | 126.2 | 9.6 |

### Limits

As a test, six supercells were drawn from the harmonic phonons' own distribution of displacements, with zero-point motion. This is the rms force that the harmonic constants miss in them, as a share of the whole, at the first of 100, 300 and 600 K where it passes 40%. The test's supercell is smaller than the phonons', and has harmonic constants of its own. A large share need not shift an element's mean frequency much.

| T (K) | All atoms of S56 | Na | Cl | K | Ca | Ag | Hg |
| --- | --- | --- | --- | --- | --- | --- | --- |
| 100 | 24% | 29% | 24% | 22% | 22% | 41% | 33% |
| 300 | 43% | 47% | 38% | 37% | 35% | 68% | 78% |

Texture, absorption, anomalous scattering and diffuse scattering are left out. The neutron pattern is the nuclei's alone, with no magnetic lines. Neutrons are strongly absorbed by natural Hg, and that absorption is left out. In S56 43% of the rms force at 300 K isn't harmonic, so its values at that temperature and above are rough. For Ag in S56 41% of the rms force isn't harmonic at 100 K, so that element's motion is rough from there. No separate long-range electric term is added to the phonons, so the splitting of longitudinal from transverse optical modes is missing at Γ and rough near it.

Relaxed in the learned potential, S56 has the same structure as S68, with no atom over 0.01 Å from its counterpart. So the thermal motion and expansion here are that one structure's, and can't tell those polymorphs apart.

The expansion behind the warm cell proved to hang on the size of the strains used to find it, so that cell and its lines' angles are rough.

## Local structure and the atoms' vibrations of polymorph S56

The phonons here are calculated in the learned interatomic potential that was used for the structure search.

Total scattering and X-ray absorption fine structure see distances between atoms, blurred by vibration. Neighbours tend to move together, so the blur is less than their separate motions would give. For two atoms joined by the unit vector d, the mean square relative displacement is σ² = d·U₁·d + d·U₂·d − 2⟨(d·u₁)(d·u₂)⟩, where U is an atom's own mean square displacement and the last term is summed over all the phonons with their phases.

### Polymorph S56

The phonons are the learned potential's, from a supercell of 1702 atoms and a mesh of 12×10×4 wave vectors. Distances are those of its static structure, with no thermal expansion.

#### Near contacts

Each row is a set of contacts that symmetry makes equal, in the first shell of its two elements. Two elements are listed if their shortest distance is within 1.25 times the larger of their nearest-neighbour distances. A shell ends at the widest gap in their distances that begins within 1.35 times the shortest. σ² is in Å². The last column is the share of the two atoms' separate motion at 300 K that their moving together removes.

| Pair | Length (Å) | In the primitive cell | σ² at 20 K | σ² at 100 K | σ² at 200 K | σ² at 300 K | σ² at 450 K | σ² at 600 K | Correlation |
| --- | --- | --- | --- | --- | --- | --- | --- | --- | --- |
| Na–Cl | 2.706 | 1 | 0.0062 | 0.0077 | 0.0118 | 0.0165 | 0.0240 | 0.0316 | 62% |
| Na–Cl | 2.710 | 1 | 0.0064 | 0.0079 | 0.0121 | 0.0171 | 0.0248 | 0.0327 | 67% |
| Na–Cl | 2.714 | 1 | 0.0062 | 0.0077 | 0.0118 | 0.0166 | 0.0241 | 0.0317 | 62% |
| Na–Cl | 2.725 | 1 | 0.0064 | 0.0082 | 0.0126 | 0.0177 | 0.0258 | 0.0341 | 64% |
| Na–Cl | 2.727 | 1 | 0.0066 | 0.0083 | 0.0128 | 0.0180 | 0.0262 | 0.0346 | 65% |
| Na–Cl | 2.737 | 1 | 0.0067 | 0.0086 | 0.0134 | 0.0189 | 0.0275 | 0.0363 | 66% |
| Na–Cl | 2.766 | 1 | 0.0073 | 0.0095 | 0.0153 | 0.0217 | 0.0318 | 0.0420 | 61% |
| Na–Cl | 2.819 | 1 | 0.0092 | 0.0133 | 0.0226 | 0.0327 | 0.0483 | 0.0641 | 59% |
| Na–Cl | 2.820 | 1 | 0.0082 | 0.0114 | 0.0189 | 0.0272 | 0.0401 | 0.0530 | 53% |
| Na–Cl | 2.831 | 1 | 0.0084 | 0.0121 | 0.0203 | 0.0293 | 0.0431 | 0.0571 | 51% |
| Na–Cl | 2.839 | 1 | 0.0082 | 0.0113 | 0.0187 | 0.0268 | 0.0394 | 0.0522 | 53% |
| Na–Cl | 3.090 | 1 | 0.0136 | 0.0278 | 0.0516 | 0.0762 | 0.1135 | 0.1510 | 9% |
| Na–Ag | 3.244 | 1 | 0.0063 | 0.0101 | 0.0174 | 0.0253 | 0.0373 | 0.0495 | 45% |
| Na–Ag | 3.662 | 1 | 0.0088 | 0.0190 | 0.0351 | 0.0518 | 0.0772 | 0.1026 | 33% |
| Na–Ag | 3.728 | 1 | 0.0076 | 0.0145 | 0.0262 | 0.0384 | 0.0570 | 0.0757 | 36% |
| Na–Ag | 3.928 | 1 | 0.0093 | 0.0197 | 0.0364 | 0.0537 | 0.0800 | 0.1064 | 31% |
| Na–Ag | 4.029 | 1 | 0.0109 | 0.0252 | 0.0475 | 0.0703 | 0.1049 | 0.1396 | 30% |
| K–Cl | 2.945 | 1 | 0.0048 | 0.0059 | 0.0090 | 0.0127 | 0.0185 | 0.0244 | 73% |
| K–Cl | 2.975 | 1 | 0.0050 | 0.0062 | 0.0095 | 0.0134 | 0.0195 | 0.0257 | 67% |
| K–Cl | 2.984 | 1 | 0.0050 | 0.0062 | 0.0095 | 0.0134 | 0.0195 | 0.0257 | 67% |
| K–Cl | 3.033 | 1 | 0.0056 | 0.0074 | 0.0120 | 0.0171 | 0.0250 | 0.0331 | 63% |
| K–Cl | 3.055 | 1 | 0.0056 | 0.0074 | 0.0119 | 0.0170 | 0.0250 | 0.0330 | 60% |
| K–Cl | 3.063 | 1 | 0.0059 | 0.0079 | 0.0129 | 0.0185 | 0.0271 | 0.0359 | 61% |
| K–Cl | 3.072 | 1 | 0.0061 | 0.0083 | 0.0136 | 0.0196 | 0.0287 | 0.0380 | 63% |
| K–Cl | 3.099 | 1 | 0.0062 | 0.0087 | 0.0144 | 0.0207 | 0.0305 | 0.0404 | 57% |
| K–Cl | 3.173 | 1 | 0.0074 | 0.0112 | 0.0193 | 0.0281 | 0.0416 | 0.0552 | 55% |
| K–Cl | 3.188 | 1 | 0.0074 | 0.0119 | 0.0208 | 0.0304 | 0.0450 | 0.0597 | 48% |
| K–Cl | 3.189 | 1 | 0.0075 | 0.0118 | 0.0205 | 0.0299 | 0.0442 | 0.0587 | 51% |
| K–Cl | 3.296 | 1 | 0.0094 | 0.0173 | 0.0314 | 0.0463 | 0.0688 | 0.0915 | 34% |
| K–Cl | 3.407 | 1 | 0.0118 | 0.0254 | 0.0476 | 0.0706 | 0.1052 | 0.1400 | 11% |
| K–Cl | 3.434 | 1 | 0.0116 | 0.0261 | 0.0492 | 0.0729 | 0.1087 | 0.1447 | 4% |
| Ca–Cl | 2.663 | 1 | 0.0036 | 0.0040 | 0.0054 | 0.0072 | 0.0103 | 0.0134 | 82% |
| Ca–Cl | 2.678 | 1 | 0.0036 | 0.0040 | 0.0054 | 0.0073 | 0.0103 | 0.0135 | 76% |
| Ca–Cl | 2.687 | 1 | 0.0038 | 0.0043 | 0.0059 | 0.0081 | 0.0115 | 0.0151 | 78% |
| Ca–Cl | 2.689 | 1 | 0.0038 | 0.0042 | 0.0059 | 0.0080 | 0.0114 | 0.0149 | 78% |
| Ca–Cl | 2.704 | 1 | 0.0039 | 0.0043 | 0.0060 | 0.0082 | 0.0117 | 0.0154 | 77% |
| Ca–Cl | 2.705 | 1 | 0.0038 | 0.0042 | 0.0058 | 0.0079 | 0.0113 | 0.0148 | 72% |
| Ca–Cl | 2.705 | 1 | 0.0038 | 0.0042 | 0.0059 | 0.0080 | 0.0114 | 0.0150 | 75% |
| Ca–Cl | 2.708 | 1 | 0.0038 | 0.0042 | 0.0059 | 0.0080 | 0.0114 | 0.0149 | 73% |
| Ca–Cl | 2.710 | 1 | 0.0038 | 0.0043 | 0.0059 | 0.0080 | 0.0115 | 0.0150 | 73% |
| Ca–Cl | 2.710 | 1 | 0.0040 | 0.0044 | 0.0063 | 0.0086 | 0.0123 | 0.0161 | 76% |
| Ca–Cl | 2.713 | 1 | 0.0038 | 0.0043 | 0.0060 | 0.0081 | 0.0116 | 0.0152 | 72% |
| Ca–Cl | 2.714 | 1 | 0.0039 | 0.0043 | 0.0061 | 0.0083 | 0.0118 | 0.0155 | 76% |
| Ca–Cl | 2.722 | 1 | 0.0040 | 0.0046 | 0.0065 | 0.0089 | 0.0128 | 0.0168 | 72% |
| Ca–Cl | 2.723 | 1 | 0.0039 | 0.0044 | 0.0062 | 0.0085 | 0.0122 | 0.0160 | 76% |
| Ca–Cl | 2.726 | 1 | 0.0039 | 0.0044 | 0.0062 | 0.0084 | 0.0121 | 0.0158 | 72% |
| Ca–Cl | 2.726 | 1 | 0.0040 | 0.0045 | 0.0065 | 0.0089 | 0.0127 | 0.0167 | 76% |
| Ca–Cl | 2.727 | 1 | 0.0040 | 0.0046 | 0.0065 | 0.0090 | 0.0129 | 0.0169 | 74% |
| Ca–Cl | 2.727 | 1 | 0.0042 | 0.0048 | 0.0070 | 0.0097 | 0.0140 | 0.0184 | 74% |
| Ca–Cl | 2.731 | 1 | 0.0039 | 0.0044 | 0.0063 | 0.0086 | 0.0123 | 0.0161 | 70% |
| Ca–Cl | 2.734 | 1 | 0.0040 | 0.0045 | 0.0064 | 0.0088 | 0.0126 | 0.0165 | 76% |
| Ca–Cl | 2.735 | 1 | 0.0040 | 0.0045 | 0.0064 | 0.0087 | 0.0125 | 0.0164 | 70% |
| Ca–Cl | 2.735 | 1 | 0.0041 | 0.0047 | 0.0067 | 0.0092 | 0.0132 | 0.0173 | 76% |
| Ca–Cl | 2.739 | 1 | 0.0042 | 0.0049 | 0.0071 | 0.0098 | 0.0142 | 0.0186 | 72% |
| Ca–Cl | 2.740 | 1 | 0.0041 | 0.0046 | 0.0066 | 0.0090 | 0.0130 | 0.0170 | 76% |
| Ca–Cl | 2.742 | 1 | 0.0041 | 0.0047 | 0.0068 | 0.0094 | 0.0136 | 0.0178 | 70% |
| Ca–Cl | 2.742 | 1 | 0.0041 | 0.0046 | 0.0066 | 0.0091 | 0.0130 | 0.0171 | 70% |
| Ca–Cl | 2.742 | 1 | 0.0040 | 0.0046 | 0.0065 | 0.0090 | 0.0128 | 0.0169 | 71% |
| Ca–Cl | 2.743 | 1 | 0.0040 | 0.0046 | 0.0065 | 0.0089 | 0.0128 | 0.0168 | 70% |
| Ca–Cl | 2.745 | 1 | 0.0042 | 0.0048 | 0.0069 | 0.0096 | 0.0138 | 0.0181 | 75% |
| Ca–Cl | 2.745 | 1 | 0.0041 | 0.0046 | 0.0066 | 0.0090 | 0.0130 | 0.0170 | 72% |
| Ca–Cl | 2.747 | 1 | 0.0040 | 0.0046 | 0.0066 | 0.0091 | 0.0130 | 0.0171 | 69% |
| Ca–Cl | 2.748 | 1 | 0.0041 | 0.0047 | 0.0068 | 0.0094 | 0.0135 | 0.0177 | 70% |
| Ca–Cl | 2.749 | 1 | 0.0041 | 0.0047 | 0.0068 | 0.0093 | 0.0134 | 0.0176 | 70% |
| Ca–Cl | 2.749 | 1 | 0.0042 | 0.0048 | 0.0070 | 0.0096 | 0.0138 | 0.0181 | 74% |
| Ca–Cl | 2.749 | 1 | 0.0042 | 0.0049 | 0.0070 | 0.0097 | 0.0140 | 0.0184 | 68% |
| Ca–Cl | 2.751 | 1 | 0.0041 | 0.0047 | 0.0068 | 0.0094 | 0.0135 | 0.0178 | 70% |
| Ca–Cl | 2.753 | 1 | 0.0043 | 0.0050 | 0.0073 | 0.0101 | 0.0146 | 0.0192 | 73% |
| Ca–Cl | 2.753 | 1 | 0.0042 | 0.0048 | 0.0070 | 0.0097 | 0.0139 | 0.0183 | 71% |
| Ca–Cl | 2.754 | 1 | 0.0043 | 0.0049 | 0.0072 | 0.0099 | 0.0143 | 0.0188 | 74% |
| Ca–Cl | 2.754 | 1 | 0.0042 | 0.0048 | 0.0069 | 0.0095 | 0.0136 | 0.0179 | 70% |
| Ca–Cl | 2.758 | 1 | 0.0044 | 0.0052 | 0.0077 | 0.0106 | 0.0154 | 0.0202 | 74% |
| Ca–Cl | 2.758 | 1 | 0.0042 | 0.0049 | 0.0071 | 0.0098 | 0.0141 | 0.0186 | 70% |
| Ca–Cl | 2.758 | 1 | 0.0043 | 0.0049 | 0.0072 | 0.0099 | 0.0143 | 0.0188 | 74% |
| Ca–Cl | 2.759 | 1 | 0.0042 | 0.0048 | 0.0070 | 0.0096 | 0.0139 | 0.0182 | 71% |
| Ca–Cl | 2.760 | 1 | 0.0044 | 0.0052 | 0.0077 | 0.0107 | 0.0155 | 0.0204 | 70% |
| Ca–Cl | 2.762 | 1 | 0.0043 | 0.0050 | 0.0074 | 0.0102 | 0.0147 | 0.0193 | 73% |
| Ca–Cl | 2.763 | 1 | 0.0042 | 0.0049 | 0.0071 | 0.0098 | 0.0141 | 0.0185 | 68% |
| Ca–Cl | 2.765 | 1 | 0.0043 | 0.0049 | 0.0072 | 0.0099 | 0.0143 | 0.0188 | 68% |
| Ca–Cl | 2.767 | 1 | 0.0043 | 0.0050 | 0.0073 | 0.0101 | 0.0146 | 0.0192 | 68% |
| Ca–Cl | 2.771 | 1 | 0.0043 | 0.0051 | 0.0076 | 0.0105 | 0.0152 | 0.0199 | 67% |
| Ca–Cl | 2.772 | 1 | 0.0044 | 0.0052 | 0.0076 | 0.0106 | 0.0153 | 0.0202 | 72% |
| Ca–Cl | 2.773 | 1 | 0.0043 | 0.0050 | 0.0074 | 0.0102 | 0.0148 | 0.0194 | 68% |
| Ca–Cl | 2.779 | 1 | 0.0044 | 0.0051 | 0.0075 | 0.0104 | 0.0150 | 0.0197 | 67% |
| Ca–Cl | 2.780 | 1 | 0.0044 | 0.0052 | 0.0077 | 0.0106 | 0.0154 | 0.0202 | 66% |
| Ca–Cl | 2.783 | 1 | 0.0044 | 0.0051 | 0.0075 | 0.0105 | 0.0151 | 0.0199 | 69% |
| Ca–Cl | 2.793 | 1 | 0.0046 | 0.0054 | 0.0081 | 0.0113 | 0.0164 | 0.0216 | 67% |
| Ca–Cl | 2.916 | 1 | 0.0064 | 0.0094 | 0.0159 | 0.0231 | 0.0340 | 0.0451 | 57% |
| Ca–Cl | 2.920 | 1 | 0.0059 | 0.0082 | 0.0136 | 0.0196 | 0.0287 | 0.0381 | 52% |
| Ca–Cl | 2.945 | 1 | 0.0071 | 0.0112 | 0.0194 | 0.0283 | 0.0418 | 0.0555 | 44% |
| Ca–Cl | 2.953 | 1 | 0.0069 | 0.0110 | 0.0191 | 0.0278 | 0.0410 | 0.0545 | 48% |
| Ca–Cl | 2.970 | 1 | 0.0071 | 0.0111 | 0.0192 | 0.0280 | 0.0414 | 0.0549 | 42% |
| Ca–Cl | 3.152 | 1 | 0.0131 | 0.0333 | 0.0635 | 0.0943 | 0.1409 | 0.1876 | −18% |
| Ag–Cl | 2.617 | 1 | 0.0042 | 0.0062 | 0.0104 | 0.0150 | 0.0221 | 0.0293 | 74% |
| Ag–Cl | 2.623 | 1 | 0.0041 | 0.0061 | 0.0102 | 0.0147 | 0.0216 | 0.0286 | 72% |
| Ag–Cl | 2.660 | 1 | 0.0044 | 0.0068 | 0.0117 | 0.0169 | 0.0250 | 0.0331 | 69% |
| Ag–Cl | 2.684 | 1 | 0.0050 | 0.0088 | 0.0156 | 0.0228 | 0.0338 | 0.0449 | 57% |
| Ag–Cl | 2.690 | 1 | 0.0049 | 0.0082 | 0.0143 | 0.0209 | 0.0309 | 0.0411 | 71% |
| Ag–Cl | 2.700 | 1 | 0.0048 | 0.0083 | 0.0146 | 0.0213 | 0.0315 | 0.0418 | 53% |
| Ag–Cl | 2.702 | 1 | 0.0050 | 0.0081 | 0.0142 | 0.0207 | 0.0306 | 0.0406 | 62% |
| Ag–Cl | 2.705 | 1 | 0.0051 | 0.0088 | 0.0156 | 0.0227 | 0.0337 | 0.0447 | 60% |
| Ag–Cl | 2.730 | 1 | 0.0057 | 0.0120 | 0.0220 | 0.0324 | 0.0481 | 0.0640 | 66% |
| Ag–Cl | 2.748 | 1 | 0.0057 | 0.0100 | 0.0179 | 0.0263 | 0.0390 | 0.0518 | 58% |
| Ag–Cl | 2.750 | 1 | 0.0054 | 0.0098 | 0.0175 | 0.0257 | 0.0381 | 0.0506 | 54% |
| Ag–Cl | 2.759 | 1 | 0.0064 | 0.0128 | 0.0234 | 0.0345 | 0.0513 | 0.0683 | 49% |
| Ag–Cl | 2.808 | 1 | 0.0076 | 0.0186 | 0.0351 | 0.0520 | 0.0775 | 0.1032 | 53% |
| Ag–Cl | 2.810 | 1 | 0.0058 | 0.0118 | 0.0217 | 0.0319 | 0.0474 | 0.0630 | 43% |
| Ag–Cl | 2.845 | 1 | 0.0064 | 0.0130 | 0.0238 | 0.0351 | 0.0522 | 0.0694 | 41% |
| Ag–Cl | 2.909 | 1 | 0.0086 | 0.0221 | 0.0420 | 0.0624 | 0.0931 | 0.1240 | 36% |
| Hg–Cl | 2.723 | 1 | 0.0040 | 0.0064 | 0.0109 | 0.0158 | 0.0234 | 0.0310 | 81% |
| Hg–Cl | 2.851 | 1 | 0.0046 | 0.0083 | 0.0147 | 0.0215 | 0.0319 | 0.0423 | 64% |
| Hg–Cl | 2.887 | 1 | 0.0046 | 0.0086 | 0.0153 | 0.0224 | 0.0333 | 0.0442 | 59% |
| Hg–Cl | 3.146 | 1 | 0.0098 | 0.0291 | 0.0562 | 0.0838 | 0.1253 | 0.1669 | 9% |
| Hg–Cl | 3.152 | 1 | 0.0061 | 0.0143 | 0.0268 | 0.0397 | 0.0592 | 0.0788 | 47% |
| Hg–Cl | 3.365 | 1 | 0.0075 | 0.0201 | 0.0384 | 0.0570 | 0.0852 | 0.1134 | 31% |
| K–Ag | 3.645 | 1 | 0.0071 | 0.0158 | 0.0295 | 0.0437 | 0.0652 | 0.0867 | 40% |
| K–Ag | 3.954 | 1 | 0.0084 | 0.0210 | 0.0400 | 0.0594 | 0.0887 | 0.1180 | 27% |
| K–Ag | 4.275 | 1 | 0.0082 | 0.0189 | 0.0357 | 0.0530 | 0.0791 | 0.1053 | 25% |
| Ag–Ag | 3.100 | 1 | 0.0050 | 0.0123 | 0.0236 | 0.0350 | 0.0524 | 0.0697 | 36% |
| Ag–Hg | 2.974 | 1 | 0.0047 | 0.0132 | 0.0256 | 0.0382 | 0.0571 | 0.0761 | 56% |
| Ag–Hg | 3.196 | 1 | 0.0111 | 0.0437 | 0.0866 | 0.1297 | 0.1944 | 0.2591 | 15% |

Where a shell is narrow, a measurement sees its thermal σ² and the static variance of its lengths added together. By kind, and split at any gap of over 0.2 Å, these are:

| Pair | Contacts in the primitive cell | Mean length (Å) | Static variance (Å²) | Thermal σ² at 20 K (Å²) | At 300 K | Range of lengths (Å) | Range of σ² at 300 K |
| --- | --- | --- | --- | --- | --- | --- | --- |
| Na–Cl from 2.71 Å | 11 | 2.763 | 0.0026 | 0.0073 | 0.0221 | 2.706 to 2.839 | 0.0165 to 0.0327 |
| Na–Cl from 3.09 Å | 1 | 3.090 | 0.0000 | 0.0136 | 0.0762 | 3.090 to 3.090 | 0.0762 to 0.0762 |
| Na–Ag from 3.24 Å | 1 | 3.244 | 0.0000 | 0.0063 | 0.0253 | 3.244 to 3.244 | 0.0253 to 0.0253 |
| Na–Ag from 3.66 Å | 4 | 3.837 | 0.0219 | 0.0092 | 0.0536 | 3.662 to 4.029 | 0.0384 to 0.0703 |
| K–Cl | 14 | 3.137 | 0.0220 | 0.0071 | 0.0293 | 2.945 to 3.434 | 0.0127 to 0.0729 |
| Ca–Cl | 62 | 2.762 | 0.0062 | 0.0045 | 0.0119 | 2.663 to 3.152 | 0.0072 to 0.0943 |
| Ag–Cl | 16 | 2.734 | 0.0059 | 0.0056 | 0.0284 | 2.617 to 2.909 | 0.0147 to 0.0624 |
| Hg–Cl from 2.72 Å | 3 | 2.820 | 0.0050 | 0.0044 | 0.0199 | 2.723 to 2.887 | 0.0158 to 0.0224 |
| Hg–Cl from 3.15 Å | 2 | 3.149 | 0.0000 | 0.0080 | 0.0617 | 3.146 to 3.152 | 0.0397 to 0.0838 |
| Hg–Cl from 3.37 Å | 1 | 3.365 | 0.0000 | 0.0075 | 0.0570 | 3.365 to 3.365 | 0.0570 to 0.0570 |
| K–Ag from 3.65 Å | 1 | 3.645 | 0.0000 | 0.0071 | 0.0437 | 3.645 to 3.645 | 0.0437 to 0.0437 |
| K–Ag from 3.95 Å | 1 | 3.954 | 0.0000 | 0.0084 | 0.0594 | 3.954 to 3.954 | 0.0594 to 0.0594 |
| K–Ag from 4.28 Å | 1 | 4.275 | 0.0000 | 0.0082 | 0.0530 | 4.275 to 4.275 | 0.0530 to 0.0530 |
| Ag–Ag | 1 | 3.100 | 0.0000 | 0.0050 | 0.0350 | 3.100 to 3.100 | 0.0350 to 0.0350 |
| Ag–Hg from 2.97 Å | 1 | 2.974 | 0.0000 | 0.0047 | 0.0382 | 2.974 to 2.974 | 0.0382 to 0.0382 |
| Ag–Hg from 3.20 Å | 1 | 3.196 | 0.0000 | 0.0111 | 0.1297 | 3.196 to 3.196 | 0.1297 to 0.1297 |

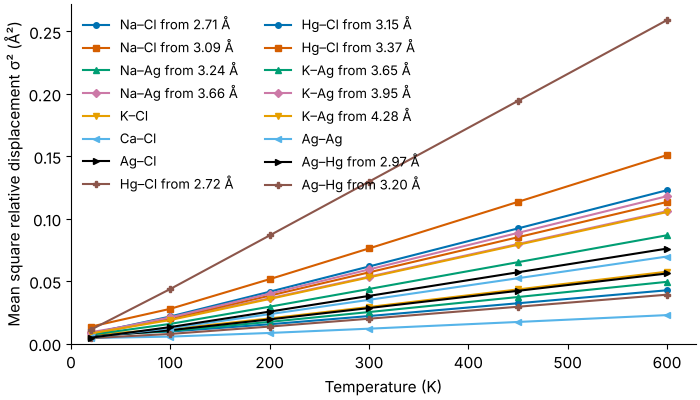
The mean σ² of each kind of near contact in S56. A stiff bond has a small value that rises slowly.

#### Pair distribution

Every pair within 13.5 Å adds a Gaussian of variance σ² at its distance. With ρᵢⱼ(r) the pairs of two elements per Å and per atom, each counted from both of its atoms, ρ the atoms per Å³ and w an element's weight, G(r) = Σ wᵢ·wⱼ·ρᵢⱼ(r)/(⟨w⟩²·r) − 4πr·ρ. Here ρ = 1/26.031. For X-rays w is taken as the atomic number, and for neutrons it is the natural element's scattering length in pymatgen's table. At 300 K, in 1/Å²:

| r (Å) | X-rays | neutrons |
| --- | --- | --- |
| 1.20 | −0.58 | −0.58 |
| 1.30 | −0.63 | −0.63 |
| 1.40 | −0.68 | −0.68 |
| 1.50 | −0.72 | −0.72 |
| 1.60 | −0.77 | −0.77 |
| 1.70 | −0.82 | −0.82 |
| 1.80 | −0.87 | −0.87 |
| 1.90 | −0.92 | −0.92 |
| 2.00 | −0.96 | −0.97 |
| 2.10 | −1.01 | −1.01 |
| 2.20 | −1.05 | −1.06 |
| 2.30 | −1.05 | −1.08 |
| 2.40 | −0.92 | −1.03 |
| 2.50 | −0.37 | −0.68 |
| 2.60 | 1.22 | 0.57 |
| 2.70 | 3.22 | 2.27 |
| 2.80 | 2.88 | 1.90 |
| 2.90 | 1.20 | 0.32 |
| 3.00 | 0.30 | −0.48 |
| 3.10 | −0.14 | −0.79 |
| 3.20 | −0.46 | −0.90 |
| 3.30 | −0.60 | −0.73 |
| 3.40 | −0.53 | −0.26 |
| 3.50 | −0.26 | 0.43 |
| 3.60 | 0.07 | 1.11 |
| 3.70 | 0.30 | 1.51 |
| 3.80 | 0.42 | 1.63 |
| 3.90 | 0.45 | 1.57 |
| 4.00 | 0.44 | 1.35 |
| 4.10 | 0.39 | 0.95 |
| 4.20 | 0.23 | 0.44 |
| 4.30 | −0.02 | −0.09 |
| 4.40 | −0.24 | −0.53 |
| 4.50 | −0.33 | −0.82 |
| 4.60 | −0.31 | −0.95 |
| 4.70 | −0.19 | −0.94 |
| 4.80 | 0.04 | −0.79 |
| 4.90 | 0.30 | −0.59 |
| 5.00 | 0.43 | −0.44 |
| 5.10 | 0.33 | −0.40 |
| 5.20 | 0.22 | −0.32 |
| 5.30 | 0.26 | −0.04 |
| 5.40 | 0.34 | 0.23 |
| 5.50 | 0.23 | 0.08 |
| 5.60 | −0.04 | −0.39 |
| 5.70 | −0.25 | −0.72 |
| 5.80 | −0.31 | −0.76 |
| 5.90 | −0.28 | −0.64 |
| 6.00 | −0.19 | −0.46 |
| 6.10 | −0.04 | −0.19 |
| 6.20 | 0.16 | 0.15 |
| 6.30 | 0.31 | 0.46 |
| 6.40 | 0.37 | 0.69 |
| 6.50 | 0.37 | 0.86 |
| 6.60 | 0.35 | 0.96 |
| 6.70 | 0.26 | 0.94 |
| 6.80 | 0.07 | 0.75 |
| 6.90 | −0.18 | 0.45 |
| 7.00 | −0.37 | 0.14 |
| 7.10 | −0.41 | −0.03 |
| 7.20 | −0.24 | 0.00 |
| 7.30 | 0.13 | 0.22 |
| 7.40 | 0.57 | 0.52 |
| 7.50 | 0.89 | 0.70 |
| 7.60 | 0.95 | 0.61 |
| 7.70 | 0.75 | 0.29 |
| 7.80 | 0.46 | −0.09 |
| 7.90 | 0.22 | −0.35 |
| 8.00 | 0.10 | −0.46 |

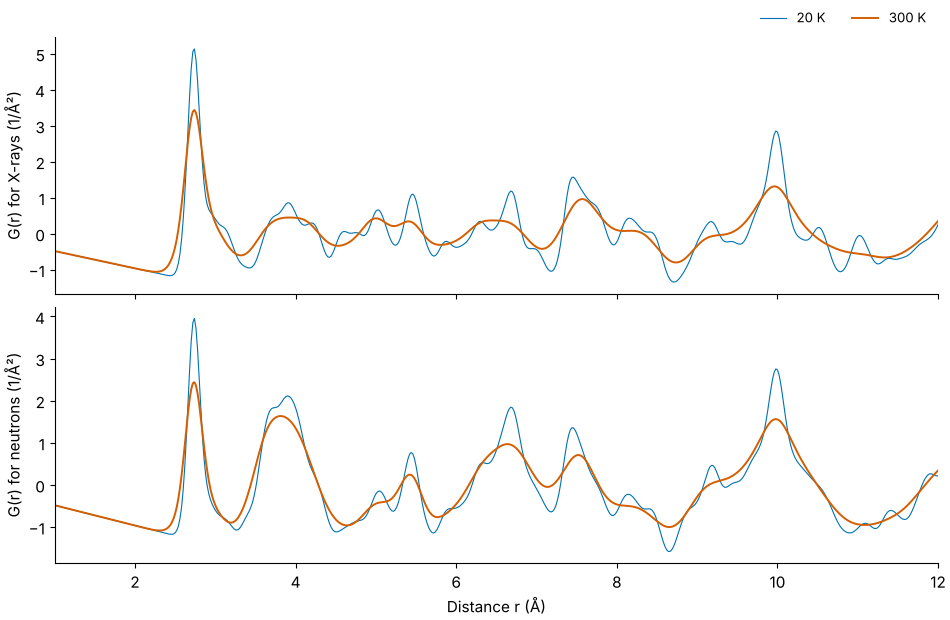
The reduced pair distribution function of S56 at 20 and 300 K, weighted for X-rays and for neutrons. The peaks' widths come from harmonic vibration alone, with no instrument's blur.

#### Kinetic energies and isotopes

An atom's kinetic energy K is half of its share of every mode's energy, and its mean force constant is its mass times its mean square angular frequency. K exceeds the classical 3kT/2 by an amount that, when hot, goes as the force constant over the mass, so among one element's sites the stiffest draws the heavy isotopes most. Modes too soft to count elsewhere are given their classical energy here. For a nominal isotope one unit heavier than the element's mean mass m, whether or not it has one, ln β = (K/kT − 3/2)/(m + 1), to first order in the mass. For the first site below at 300 K that is (40.833/25.852 − 1.5)/(22.99 + 1) = 3.31×10⁻³. Between two phases at equilibrium the difference of their 1000 ln β is the vibrational part of the fractionation, per thousand. In the heaviest elements the nucleus's size matters more.

| Element | Atoms | Nearest neighbour (Å) | K at 20 K (meV) | K at 300 K | K at 600 K | Force constant (N/m) | 1000 ln β at 300 K | At 600 K |
| --- | --- | --- | --- | --- | --- | --- | --- | --- |
| Na | 1 | 2.706 | 14.828 | 40.833 | 78.594 | 38 | 3.31 | 0.84 |
| Na | 1 | 2.710 | 14.322 | 40.762 | 78.559 | 37 | 3.20 | 0.81 |
| Cl | 1 | 2.723 | 12.845 | 40.403 | 78.376 | 46 | 1.72 | 0.44 |
| Cl | 1 | 2.623 | 12.448 | 40.323 | 78.336 | 44 | 1.64 | 0.41 |
| Cl | 1 | 2.690 | 14.142 | 40.704 | 78.529 | 55 | 2.04 | 0.52 |
| Cl | 1 | 2.700 | 14.118 | 40.707 | 78.531 | 55 | 2.05 | 0.52 |
| Cl | 1 | 2.735 | 13.902 | 40.752 | 78.556 | 56 | 2.10 | 0.53 |
| Cl | 1 | 2.749 | 13.738 | 40.688 | 78.522 | 55 | 2.03 | 0.51 |
| Cl | 1 | 2.731 | 13.321 | 40.663 | 78.511 | 54 | 2.00 | 0.51 |
| Cl | 1 | 2.743 | 13.279 | 40.671 | 78.515 | 54 | 2.01 | 0.51 |
| Cl | 1 | 2.663 | 13.283 | 40.700 | 78.531 | 55 | 2.04 | 0.52 |
| Cl | 1 | 2.687 | 13.835 | 40.776 | 78.568 | 57 | 2.12 | 0.54 |
| Cl | 1 | 2.617 | 12.394 | 40.266 | 78.306 | 42 | 1.58 | 0.40 |
| Cl | 1 | 2.660 | 13.813 | 40.600 | 78.476 | 52 | 1.93 | 0.49 |
| Cl | 1 | 2.705 | 13.992 | 40.865 | 78.614 | 60 | 2.21 | 0.56 |
| Cl | 1 | 2.710 | 13.826 | 40.814 | 78.588 | 58 | 2.16 | 0.55 |
| Cl | 1 | 2.749 | 13.676 | 40.597 | 78.475 | 52 | 1.93 | 0.49 |
| Cl | 1 | 2.678 | 14.295 | 40.854 | 78.608 | 59 | 2.20 | 0.56 |
| Cl | 1 | 2.708 | 14.096 | 40.898 | 78.632 | 61 | 2.25 | 0.57 |
| Cl | 1 | 2.713 | 13.918 | 40.838 | 78.601 | 59 | 2.19 | 0.55 |
| Cl | 1 | 2.726 | 13.910 | 40.759 | 78.559 | 57 | 2.10 | 0.53 |
| Cl | 1 | 2.742 | 13.668 | 40.674 | 78.515 | 54 | 2.01 | 0.51 |
| Cl | 1 | 2.735 | 13.310 | 40.665 | 78.512 | 54 | 2.00 | 0.51 |
| Cl | 1 | 2.726 | 13.363 | 40.709 | 78.535 | 55 | 2.05 | 0.52 |
| Cl | 1 | 2.704 | 13.949 | 40.739 | 78.549 | 56 | 2.08 | 0.53 |
| Cl | 1 | 2.710 | 13.587 | 40.654 | 78.506 | 54 | 1.99 | 0.50 |
| Cl | 1 | 2.684 | 14.261 | 40.769 | 78.563 | 57 | 2.11 | 0.53 |
| Cl | 1 | 2.705 | 14.151 | 40.731 | 78.543 | 56 | 2.07 | 0.52 |
| Cl | 1 | 2.722 | 13.547 | 40.625 | 78.490 | 53 | 1.96 | 0.50 |
| Cl | 1 | 2.705 | 14.128 | 40.767 | 78.563 | 57 | 2.11 | 0.53 |
| K | 1 | 2.975 | 10.824 | 39.940 | 78.141 | 36 | 1.12 | 0.28 |
| K | 1 | 2.945 | 11.672 | 40.135 | 78.240 | 43 | 1.31 | 0.33 |
| Ca | 1 | 2.689 | 15.311 | 41.169 | 78.769 | 77 | 2.25 | 0.57 |
| Ca | 1 | 2.678 | 17.832 | 41.890 | 79.139 | 101 | 2.93 | 0.75 |
| Ca | 1 | 2.704 | 17.379 | 41.718 | 79.050 | 95 | 2.77 | 0.70 |
| Ca | 1 | 2.710 | 17.235 | 41.681 | 79.031 | 94 | 2.73 | 0.69 |
| Ca | 1 | 2.705 | 17.085 | 41.626 | 79.002 | 92 | 2.68 | 0.68 |
| Ca | 1 | 2.663 | 17.833 | 41.906 | 79.147 | 102 | 2.95 | 0.75 |
| Ca | 1 | 2.687 | 17.356 | 41.718 | 79.050 | 95 | 2.77 | 0.70 |
| Ca | 1 | 2.727 | 15.768 | 41.224 | 78.796 | 79 | 2.30 | 0.58 |
| Ca | 1 | 2.708 | 17.101 | 41.633 | 79.006 | 93 | 2.69 | 0.68 |
| Ca | 1 | 2.713 | 17.154 | 41.655 | 79.017 | 93 | 2.71 | 0.69 |
| Ag | 1 | 2.623 | 6.154 | 39.211 | 77.774 | 37 | 0.15 | 0.04 |
| Ag | 1 | 2.702 | 6.246 | 39.179 | 77.757 | 34 | 0.14 | 0.04 |
| Ag | 1 | 2.617 | 6.478 | 39.262 | 77.799 | 42 | 0.17 | 0.04 |
| Hg | 1 | 2.723 | 4.668 | 39.005 | 77.670 | 36 | 0.04 | 0.01 |

### Limits

As a test, six supercells were drawn from the harmonic phonons' own distribution of displacements, with zero-point motion. This is the rms force that the harmonic constants miss in them, as a share of the whole, at the first of 100, 300 and 600 K where it passes 40%. The test's supercell is smaller than the phonons', and has harmonic constants of its own. A large share need not shift an element's mean frequency much.

| T (K) | All atoms of S56 | Na | Cl | K | Ca | Ag | Hg |
| --- | --- | --- | --- | --- | --- | --- | --- |
| 100 | 24% | 29% | 24% | 22% | 22% | 41% | 33% |
| 300 | 43% | 47% | 38% | 37% | 35% | 68% | 78% |

The motion is harmonic, so the peaks are symmetric. These values have no error bar of their own. The potential has no spins, so magnetic order, its heat capacity and its coupling to the lattice are left out. In S56 43% of the rms force at 300 K isn't harmonic, so its values at that temperature and above are rough. For Ag in S56 41% of the rms force isn't harmonic at 100 K, so that element's motion is rough from there. No separate long-range electric term is added to the phonons, so the splitting of longitudinal from transverse optical modes is missing at Γ and rough near it. Neutrons are strongly absorbed by natural Hg, and that absorption is left out.

Relaxed in the learned potential, S56 has the same structure as S68, with no atom over 0.01 Å from its counterpart. So these values are that one structure's, and can't tell those polymorphs apart.

## Optical properties of K2Na2Ca10Ag3HgCl28 in polymorph S56

It is one ordered structure, in space group P1.

#### Set-up

The cell has 46 atoms, and these vectors in Å, which fix the axes x, y and z and all fractional coordinates: a₁ = (6.6945, 0.0000, 0.0000); a₂ = (0.0118, 7.3985, 0.0000); a₃ = (0.2246, 0.1059, 24.0893). The ground state is that of r²SCAN+rVV10 in VASP, at 600 eV on a 4×3×1 mesh, with 405 valence electrons. No Hubbard U is added. The spins are parallel, as in the relaxation, which need not be the lowest order.

```
       N       E                     dE             d eps       ncg     rms          rms(c)
DAV:   1     0.681306436474E+04    0.68131E+04   -0.19209E+05  7605   0.170E+03
DAV:   2     0.681807348377E+03   -0.61313E+04   -0.59342E+04 10050   0.762E+02
DAV:   3    -0.530859939353E+03   -0.12127E+04   -0.11748E+04 12015   0.358E+02
DAV:   4    -0.657297941523E+03   -0.12644E+03   -0.12153E+03 12090   0.139E+02
DAV:   5    -0.669639719744E+03   -0.12342E+02   -0.11979E+02 12135   0.387E+01
DAV:   6    -0.671554331950E+03   -0.19146E+01   -0.18629E+01 12375   0.120E+01    0.406E+01
DAV:   7    -0.519684819110E+03    0.15187E+03   -0.85653E+01  9735   0.361E+01    0.273E+01
DAV:   8    -0.513116928886E+03    0.65679E+01   -0.17634E+01 12930   0.142E+01    0.246E+01
DAV:   9    -0.510087627367E+03    0.30293E+01   -0.13437E+01 11640   0.121E+01    0.175E+01
DAV:  10    -0.510758173500E+03   -0.67055E+00   -0.56340E+00 12390   0.712E+00    0.653E+00
DAV:  11    -0.510399206061E+03    0.35897E+00   -0.16484E+00 12120   0.571E+00    0.234E+00
DAV:  12    -0.510397318211E+03    0.18879E-02   -0.27016E-01 12150   0.165E+00    0.130E+00
DAV:  13    -0.510388506501E+03    0.88117E-02   -0.20503E-02 11775   0.988E-01    0.782E-01
DAV:  14    -0.510378154952E+03    0.10352E-01   -0.17004E-02 11010   0.739E-01    0.313E-01
DAV:  15    -0.510374637180E+03    0.35178E-02   -0.87321E-03 11625   0.357E-01    0.235E-01
DAV:  16    -0.510371740304E+03    0.28969E-02   -0.36925E-03 11775   0.253E-01    0.172E-01
DAV:  17    -0.510369455315E+03    0.22850E-02   -0.20757E-03 12345   0.281E-01    0.105E-01
DAV:  18    -0.510368201369E+03    0.12539E-02   -0.33313E-03 11580   0.314E-01    0.613E-02
DAV:  19    -0.510368516738E+03   -0.31537E-03   -0.45545E-03 10920   0.147E-01    0.121E-01
DAV:  20    -0.510368497499E+03    0.19239E-04   -0.25849E-04  9900   0.554E-02    0.125E-01
DAV:  21    -0.510368498413E+03   -0.91425E-06   -0.78871E-06  6105   0.161E-02
   1 F= -.51036850E+03 E0= -.51036850E+03  d E =-.576835E-12  mag=     0.9998
```

Its density was then held while many empty bands were found on other meshes. ε₂ is the sum of the squared dipoles of all the vertical transitions at each energy, broadened by Gaussians of 0.1 eV, since tetrahedra need too much memory in so large a cell. This treats electrons and holes as independent, so it has no excitons, no local fields and no transitions that need a phonon. These are the optical run's main settings.

```
ENCUT = 600
NBANDS = 533
ISMEAR = 0
SIGMA = 0.1
ISPIN = 2
METAGGA = R2SCAN
LUSE_VDW = True
BPARAM = 11.95
CPARAM = 0.0093
ICHARG = 11
LOPTICS = True
OMEGAMAX = 120
NEDOS = 12001
CSHIFT = 1e-06
```

#### Convergence

On the 3×2×1 mesh VASP's real part begins with the static tensor:

```
  frequency dependent      REAL DIELECTRIC FUNCTION (independent particle, no local field effects) density-density
     E(ev)        X           Y           Z
    0.000000    3.208184    3.262782    3.212283
```

On the 4×3×1 mesh VASP's real part begins with the static tensor:

```
  frequency dependent      REAL DIELECTRIC FUNCTION (independent particle, no local field effects) density-density
     E(ev)        X           Y           Z
    0.000000    3.208617    3.245464    3.211983
```

| Mesh | Distinct points | Bands | Complete to (eV) | Least direct gap (eV) | ε₁(0) along x | Along y | Along z | Mean |
| --- | --- | --- | --- | --- | --- | --- | --- | --- |
| 3×2×1 | 4 | 540 | 21.06 | 1.337 | 3.208 | 3.263 | 3.212 | 3.228 |
| 4×3×1 | 7 | 540 | 20.97 | 1.337 | 3.208 | 3.245 | 3.212 | 3.222 |

A run is complete up to its top band's lowest level, measured from the valence top. VASP rounds the number of bands up to suit its processors, so two meshes can have unlike numbers. The finer mesh is the one used from here on. As a check, the static limit was also summed directly from the dipoles at the mesh's points, as ε = 1 + (8π e²/V) Σ w r²/ΔE, where r² is the squared dipole as a mean over x, y and z, with e² = 14.400 eV Å, V = 1193.12 Å³ and w each point's weight with its spins. That gives 3.222, against 3.222 from VASP. Up to 18 eV, where both runs are complete, this sum is 3.039 on the coarser mesh and 3.033 on the finer. The table shows how this sum and the oscillator strengths build up with the transitions' energy.

| Up to (eV) | ε₁(0) so far | Electrons' worth of strength |
| --- | --- | --- |
| 2 | 1.043 | 0.10 |
| 3 | 1.084 | 0.34 |
| 4 | 1.155 | 1.06 |
| 5 | 1.190 | 1.67 |
| 6 | 1.261 | 3.54 |
| 7 | 1.403 | 8.92 |
| 8 | 1.745 | 25.64 |
| 9 | 2.034 | 43.59 |
| 10 | 2.277 | 62.50 |
| 12 | 2.569 | 92.84 |
| 14 | 2.807 | 127.48 |
| 16 | 2.950 | 154.90 |
| 18 | 3.033 | 175.50 |
| 20 | 3.084 | 191.29 |
| 22 | 3.119 | 204.46 |
| 24 | 3.139 | 213.77 |
| 26 | 3.147 | 217.75 |
| 28 | 3.190 | 245.09 |
| 30 | 3.210 | 259.31 |
| all | 3.222 | 272.89 |

A complete set of bands would give about the cell's 405 electrons, so 132 are missing, all in transitions above 20.97 eV. One electron's strength at the energy ΔE adds (4π e² ħ²/mV)/ΔE² = 1.16 eV²/ΔE² to the static permittivity. So the permittivity here is too low, by at most 132 × 1.16/20.97² = 0.35, and by less as far as those transitions lie higher.

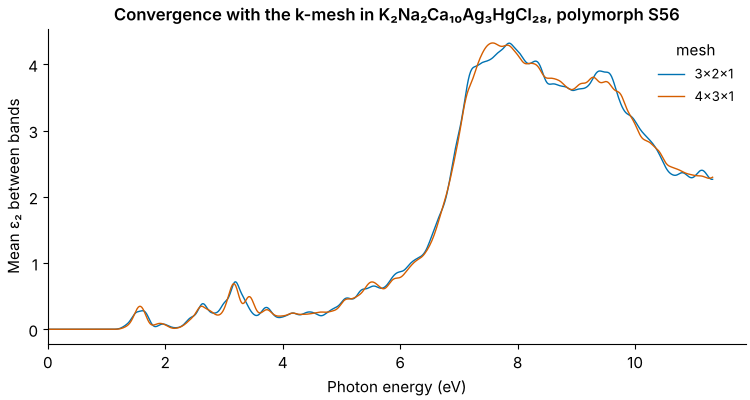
The mean ε₂ of transitions between bands on each k-mesh, as calculated, with no shift and no further smoothing.

#### The gap

The band edges were sought on the finer mesh and in a further run at the held density, at Γ and at the band edges' own points. These are VASP's levels in eV round the gap, where the edges and the least direct gap lie.

```
 spin component 1
 k-point     2 :      -0.4000    0.4000    0.0000
  band No.  band energies     occupation
    202       1.7838      1.00000
    203       2.9551      1.00000
    204       6.2023      0.00000
    205       6.2783      0.00000
 spin component 2
 k-point     1 :       0.0000    0.0000    0.0000
  band No.  band energies     occupation
    201       1.7850      1.00000
    202       1.9007      1.00000
    203       3.2381      0.00000
    204       6.1210      0.00000
```

So r²SCAN+rVV10 has the valence top at (-0.4, 0.4, 0), spin 1 and the conduction bottom at Γ, spin 2, and its gap is 3.2381 − 2.9551 = 0.283 eV. The least direct gap is 1.337 eV, at Γ, spin 2.

A semilocal functional tends to make gaps too narrow, so the levels were calculated again in the hybrid HSE06. On the mesh first chosen it gave no result, so a second one stands in. It was run at 500 eV on a 1×1×1 mesh, with the band edges' own points added at no weight where the mesh lacks them. r²SCAN was run first with the same settings and no rVV10, to give the starting orbitals and a gap to compare with.

```
 spin component 1
 k-point     1 :       0.0000    0.0000    0.0000
  band No.  band energies     occupation
    202       1.8950      1.00000
    203       2.7629      1.00000
    204       6.1081      0.00000
    205       6.4799      0.00000
 k-point     2 :      -0.4000    0.4000    0.0000
  band No.  band energies     occupation
    202       1.8179      1.00000
    203       2.9893      0.05543
    204       6.2525      0.00000
    205       6.3339      0.00000
 spin component 2
 k-point     1 :       0.0000    0.0000    0.0000
  band No.  band energies     occupation
    201       1.8225      1.00000
    202       1.9469      1.00000
    203       3.2603      0.00000
    204       6.1855      0.00000
 k-point     2 :      -0.4000    0.4000    0.0000
  band No.  band energies     occupation
    201       1.8399      1.00000
    202       1.8632      1.00000
    203       3.4889      0.00000
    204       6.3531      0.00000
```

Filled bands are counted from the number of electrons, so the lower half of each point's levels is filled. VASP prints other occupations for some, since it smears them, and points of no weight don't set its Fermi level.

Its gap is 3.2603 − 2.9893 = 0.271 eV, and its least direct gap among these few points 1.313 eV. The hybrid then took these settings and cycles.

```
ENCUT = 500
NBANDS = 216
ISPIN = 2
GGA = PE
LHFCALC = True
HFSCREEN = 0.20787
PRECFOCK = Fast
```

```
       N       E                     dE             d eps       ncg     rms          rms(c)
DAV:   1    -0.253283347795E+03   -0.25328E+03   -0.46071E+00  2664   0.123E+01    0.419E+00
DAV:   2    -0.253358193414E+03   -0.74846E-01   -0.56000E-01  2584   0.295E+00    0.480E+00
DAV:   3    -0.253358810291E+03   -0.61688E-03   -0.44415E-02  2696   0.108E+00    0.373E+00
DAV:   4    -0.253356594506E+03    0.22158E-02   -0.70810E-03  1792   0.583E-01    0.279E+00
DAV:   5    -0.253355943772E+03    0.65073E-03   -0.23728E-03  1216   0.355E-01    0.210E+00
DAV:   6    -0.253355969681E+03   -0.25909E-04   -0.36130E-03  1552   0.214E-01    0.156E+00
DAV:   7    -0.253356043434E+03   -0.73753E-04   -0.52785E-04  1056   0.142E-01
   1 F= -.25335604E+03 E0= -.25335604E+03  d E =-.799850E-47  mag=     1.0000
```

These are its levels at every point that was run.

```
 spin component 1
 k-point     1 :       0.0000    0.0000    0.0000
  band No.  band energies     occupation
    202       1.1474      1.00000
    203       2.4232      1.00000
    204       6.3985      0.00000
    205       6.7356      0.00000
 k-point     2 :      -0.4000    0.4000    0.0000
  band No.  band energies     occupation
    202       1.1830      1.00000
    203       2.7808      0.00694
    204       6.4895      0.00000
    205       6.5834      0.00000
 spin component 2
 k-point     1 :       0.0000    0.0000    0.0000
  band No.  band energies     occupation
    201       1.0790      1.00000
    202       1.2046      1.00000
    203       3.5478      0.00000
    204       6.4920      0.00000
 k-point     2 :      -0.4000    0.4000    0.0000
  band No.  band energies     occupation
    201       1.2108      1.00000
    202       1.2351      1.00000
    203       3.7590      0.00000
    204       6.6635      0.00000
```

The valence top lies at (-0.4, 0.4, 0) in spin 1 and the conduction bottom at Γ in spin 2, so the gap is 3.5478 − 2.7808 = 0.767 eV. Among these points the least direct gap is 2.343 eV, at Γ. At the same settings the hybrid thus changes the gap by +0.496 eV. Those settings, with no rVV10, a lower cutoff and fewer points, take the gap from r²SCAN+rVV10's 0.283 to 0.271 eV, which no error bar here covers. Against the gap of the spectrum's own bands, HSE06's lies 0.7670 − 0.2830 = 0.4840 eV higher. Moving all their empty levels up by that puts their least direct gap at 1.337 + 0.484 = 1.82 eV.

These are the gaps within each spin, from the levels of those two runs.

| Spin | r²SCAN (eV) | HSE06 (eV) | Change |
| --- | --- | --- | --- |
| 1 | 3.119 | 3.618 | +0.499 |
| 2 | 1.313 | 2.313 | +1.000 |

So one shift doesn't suit every transition. The table of error bars also has the values with all of them moved by 1.000 eV, which shows what that could do to the permittivity and index.

Heavy atoms' orbitals make up part of the band edges, but the run with spin–orbit coupling gave no result, because its starting point had no gap on its coarser mesh.

#### Which transitions are allowed

A transition's oscillator strength along an axis is f = ΔE |r|² / (ħ²/2m), with r the dipole between its two states, read from VASP's file WAVEDER. It is added up over degenerate levels, for one spin. ħ²/2m is 3.810 eV Å². Here and below, physical constants are CODATA's. V1 is the highest filled band and C1 the lowest empty one. Here a transition counts as allowed if f reaches 0.05 along some axis, as forbidden if it stays under 0.001, and as weak in between. These are the lowest at the points of the further run, among those from at most the 11 highest filled bands to at most the 7 lowest empty ones, with r²SCAN+rVV10's own energies.

At Γ:

| ΔE (eV) | Spin | From | To | r² along x, y, z (Å²) | f along x | f along y | f along z | Kind |
| --- | --- | --- | --- | --- | --- | --- | --- | --- |
| 1.337 | 2 | V1 (Ag d 65% and Cl p 33%) | C1 (Hg s 45%, Cl p 34% and Ag d 10%) | 0.0232, 0.2540, 0.0281 | 0.0081 | 0.0891 | 0.0099 | allowed |
| 1.453 | 2 | V2 (Ag d 67% and Cl p 32%) | C1 (Hg s 45%, Cl p 34% and Ag d 10%) | 0.0045, 0.0027, 0.0035 | 0.0017 | 0.0010 | 0.0014 | weak |
| 1.474 | 2 | V3 (Ag d 65% and Cl p 33%) | C1 (Hg s 45%, Cl p 34% and Ag d 10%) | 0.0013, 0.0254, 0.0002 | 0.0005 | 0.0098 | 0.0001 | weak |
| 1.883 | 2 | V4 (Ag d 69% and Cl p 29%) | C1 (Hg s 45%, Cl p 34% and Ag d 10%) | 0.0015, 0.0079, 0.0000 | 0.0008 | 0.0039 | 0.0000 | weak |
| 2.191 | 2 | V5 (Ag d 59% and Cl p 38%) | C1 (Hg s 45%, Cl p 34% and Ag d 10%) | 0.0834, 0.0003, 0.0033 | 0.0479 | 0.0002 | 0.0019 | weak |
| 2.300 | 2 | V6 (Ag d 72% and Cl p 25%) | C1 (Hg s 45%, Cl p 34% and Ag d 10%) | 0.0152, 0.0334, 0.0186 | 0.0092 | 0.0202 | 0.0113 | weak |
| 2.410 | 2 | V7 (Ag d 67% and Cl p 30%) | C1 (Hg s 45%, Cl p 34% and Ag d 10%) | 0.0086, 0.0085, 0.1881 | 0.0055 | 0.0054 | 0.1190 | allowed |
| 2.598 | 2 | V8 (Ag d 64% and Cl p 34%) | C1 (Hg s 45%, Cl p 34% and Ag d 10%) | 0.1992, 0.1645, 0.0135 | 0.1358 | 0.1122 | 0.0092 | allowed |
| 2.600 | 2 | V9 (Ag d 56% and Cl p 41%) | C1 (Hg s 45%, Cl p 34% and Ag d 10%) | 0.1136, 0.0555, 0.1939 | 0.0775 | 0.0379 | 0.1324 | allowed |
| 2.664 | 2 | V10 (Ag d 72% and Cl p 26%) | C1 (Hg s 45%, Cl p 34% and Ag d 10%) | 0.1528, 0.0022, 0.0135 | 0.1068 | 0.0015 | 0.0094 | allowed |
| 2.727 | 2 | V11 (Cl p 68% and Ag d 30%) | C1 (Hg s 45%, Cl p 34% and Ag d 10%) | 0.0130, 0.0376, 0.0374 | 0.0093 | 0.0269 | 0.0267 | weak |
| 3.306 | 1 | V1 (Hg s 41%, Cl p 36% and Ag d 14%) | C1 (Ag s 31%, Cl p 19%, Cl s 17% and Hg s 11%) | 0.0133, 0.0010, 0.0058 | 0.0115 | 0.0009 | 0.0050 | weak |

At (-0.4, 0.4, 0):

| ΔE (eV) | Spin | From | To | r² along x, y, z (Å²) | f along x | f along y | f along z | Kind |
| --- | --- | --- | --- | --- | --- | --- | --- | --- |
| 1.653 | 2 | V1 (Ag d 66% and Cl p 31%) | C1 (Hg s 48%, Cl p 33% and Ag d 13%) | 0.0474, 0.1029, 0.0030 | 0.0206 | 0.0447 | 0.0013 | weak |
| 1.684 | 2 | V2 (Ag d 65% and Cl p 33%) | C1 (Hg s 48%, Cl p 33% and Ag d 13%) | 0.0208, 0.0906, 0.0462 | 0.0092 | 0.0401 | 0.0204 | weak |
| 1.961 | 2 | V3 (Ag d 69% and Cl p 29%) | C1 (Hg s 48%, Cl p 33% and Ag d 13%) | 0.0106, 0.0352, 0.0044 | 0.0055 | 0.0181 | 0.0023 | weak |
| 2.075 | 2 | V4 (Ag d 68% and Cl p 30%) | C1 (Hg s 48%, Cl p 33% and Ag d 13%) | 0.0065, 0.0332, 0.0137 | 0.0035 | 0.0181 | 0.0075 | weak |
| 2.507 | 2 | V5 (Ag d 62% and Cl p 34%) | C1 (Hg s 48%, Cl p 33% and Ag d 13%) | 0.0029, 0.0412, 0.0060 | 0.0019 | 0.0271 | 0.0039 | weak |
| 2.597 | 2 | V6 (Ag d 69% and Cl p 28%) | C1 (Hg s 48%, Cl p 33% and Ag d 13%) | 0.0428, 0.0126, 0.0218 | 0.0291 | 0.0086 | 0.0149 | weak |
| 2.632 | 2 | V7 (Ag d 69% and Cl p 28%) | C1 (Hg s 48%, Cl p 33% and Ag d 13%) | 0.0281, 0.0154, 0.1141 | 0.0194 | 0.0106 | 0.0788 | allowed |
| 2.770 | 2 | V8 (Ag d 63% and Cl p 33%) | C1 (Hg s 48%, Cl p 33% and Ag d 13%) | 0.0890, 0.0411, 0.0670 | 0.0647 | 0.0299 | 0.0487 | allowed |
| 2.827 | 2 | V9 (Ag d 65% and Cl p 32%) | C1 (Hg s 48%, Cl p 33% and Ag d 13%) | 0.0147, 0.0053, 0.0130 | 0.0109 | 0.0039 | 0.0097 | weak |
| 2.897 | 2 | V10 (Ag d 69% and Cl p 29%) | C1 (Hg s 48%, Cl p 33% and Ag d 13%) | 0.0249, 0.0006, 0.0018 | 0.0189 | 0.0004 | 0.0014 | weak |
| 2.991 | 2 | V11 (Ag d 59% and Cl p 39%) | C1 (Hg s 48%, Cl p 33% and Ag d 13%) | 0.0688, 0.0126, 0.0234 | 0.0540 | 0.0099 | 0.0184 | allowed |
| 3.247 | 1 | V1 (Hg s 43%, Cl p 34% and Ag d 18%) | C1 (Ag s 29%, Cl p 26%, Hg p 15%, Cl s 10% and Ca d 10%) | 0.3396, 0.1996, 0.0126 | 0.2894 | 0.1701 | 0.0107 | allowed |

The lowest transition, at Γ, goes from Ag d 65% and Cl p 33% to Hg s 45%, Cl p 34% and Ag d 10%. It is allowed, with f = 0.089 along y.

#### The spectrum

These are rows of VASP's imaginary part, every 0.1 eV and then every 0.5, on the 4×3×1 mesh, from just under the gap, before any shift.

```
  frequency dependent IMAGINARY DIELECTRIC FUNCTION (independent particle, no local field effects) density-density
     E(ev)      X         Y         Z
    1.100000    0.000972    0.002978    0.000356
    1.200000    0.001726    0.011263    0.001367
    1.300000    0.009144    0.072631    0.008093
    1.400000    0.030997    0.250441    0.019658
    1.500000    0.122779    0.649627    0.043336
    1.600000    0.296073    0.621134    0.065667
    1.700000    0.176012    0.238896    0.034552
    1.800000    0.104197    0.083185    0.007139
    1.900000    0.118146    0.130490    0.009091
    2.000000    0.072711    0.113511    0.014366
    2.100000    0.026178    0.036610    0.009977
    2.200000    0.033587    0.009293    0.009307
    2.300000    0.060353    0.042368    0.059274
    2.400000    0.113974    0.103242    0.181753
    2.500000    0.225703    0.133213    0.301494
    2.600000    0.372600    0.172877    0.479701
    2.700000    0.368304    0.228611    0.338108
    2.800000    0.292839    0.191770    0.274480
    2.900000    0.223145    0.169554    0.241021
    3.000000    0.221031    0.400837    0.291028
    3.100000    0.508967    0.854300    0.357191
    3.200000    0.901684    0.654040    0.396703
    3.300000    0.505518    0.306552    0.395301
    3.400000    0.410220    0.555532    0.461435
    3.500000    0.389160    0.402646    0.413249
    3.600000    0.219606    0.173326    0.362171
    3.700000    0.186368    0.157612    0.519381
    3.800000    0.224107    0.156231    0.387792
    3.900000    0.242047    0.118070    0.246086
    4.000000    0.236678    0.117968    0.244646
    4.100000    0.217973    0.195576    0.262454
    4.200000    0.192850    0.262266    0.283941
    4.300000    0.195068    0.230368    0.251479
    4.400000    0.201663    0.217297    0.255655
    4.500000    0.198707    0.220565    0.297755
    4.600000    0.205277    0.251683    0.315269
    4.700000    0.182802    0.285337    0.308049
    4.800000    0.171558    0.264598    0.355708
    4.900000    0.240616    0.242875    0.398157
    5.000000    0.377244    0.267191    0.516634
    5.100000    0.431197    0.341018    0.588026
    5.200000    0.455882    0.371785    0.572754
    5.300000    0.504730    0.369999    0.680350
    5.400000    0.653209    0.387422    0.824110
    5.500000    0.784625    0.435983    0.902523
    5.600000    0.676252    0.466829    0.890887
    5.700000    0.525990    0.478343    0.845584
    5.800000    0.588111    0.610295    0.824112
    5.900000    0.713997    0.722665    0.840613
    6.000000    0.792274    0.709855    0.834690
    6.100000    0.919436    0.742559    0.947420
    6.200000    0.927230    0.826974    1.178283
    6.300000    0.994402    0.883093    1.275944
    6.400000    1.132120    0.923082    1.318607
    6.500000    1.279762    1.136473    1.369137
    6.600000    1.511826    1.406088    1.521794
    6.700000    1.811428    1.675249    1.815944
    6.800000    2.010221    2.092912    2.137312
    6.900000    2.282048    2.614806    2.487760
    7.000000    2.646550    2.977071    3.095473
    7.100000    3.079221    3.447859    3.694851
    7.200000    3.341473    3.760138    4.008472
    7.300000    3.689578    3.873842    4.275535
    7.400000    4.189807    4.096533    4.219938
    7.500000    4.483227    4.226178    4.170053
    7.600000    4.587326    4.151987    4.210776
    7.700000    4.533320    4.107812    4.185396
    7.800000    4.486998    4.243765    4.144732
    7.900000    4.534137    4.334442    3.900010
    8.000000    4.461998    4.300847    3.657386
    8.100000    4.263570    4.277027    3.540971
    8.200000    4.191737    4.304284    3.549264
    8.300000    4.101711    4.305139    3.596263
    8.400000    3.857739    4.193364    3.613759
    8.500000    3.800098    4.001011    3.574909
    8.600000    3.797209    3.945469    3.631524
    8.700000    3.651538    3.824020    3.802395
    8.800000    3.514756    3.685282    3.865600
    8.900000    3.437811    3.687899    3.728099
    9.000000    3.552486    3.757396    3.676856
    9.100000    3.756499    3.646501    3.750087
    9.200000    3.810657    3.703808    3.712667
    9.300000    3.838957    3.915479    3.634680
    9.400000    3.740078    3.785861    3.660367
    9.500000    3.715588    3.707611    3.791510
    9.600000    3.549897    3.719663    3.742309
    9.700000    3.446916    3.710403    3.628713
    9.800000    3.360002    3.570663    3.451361
    9.900000    3.150789    3.390698    3.213717
   10.000000    3.037402    3.309124    2.953014
   10.100000    2.870280    3.086702    2.785580
   10.200000    2.829119    2.944531    2.757723
   10.300000    2.817801    2.835343    2.687818
   10.400000    2.751133    2.713110    2.620878
   10.500000    2.591169    2.569058    2.469343
   10.600000    2.443028    2.526009    2.393471
   10.700000    2.422028    2.452865    2.399998
   10.800000    2.401192    2.338991    2.418633
   10.900000    2.329659    2.354135    2.352499
   11.000000    2.334025    2.337258    2.306134
   11.100000    2.313156    2.290385    2.341341
   11.200000    2.283466    2.265875    2.336468
   11.300000    2.283191    2.280216    2.309104
   11.500000    2.452937    2.421617    2.351083
   12.000000    2.524078    2.630116    2.565658
   12.500000    2.530149    2.679252    2.584612
   13.000000    2.423710    2.403315    2.553334
   13.500000    2.304924    2.281356    2.300046
   14.000000    2.120683    2.118531    2.029017
   14.500000    1.956890    1.952676    1.920689
   15.000000    1.686972    1.658585    1.709577
   15.500000    1.412237    1.378869    1.376476
   16.000000    1.294540    1.269065    1.230050
   16.500000    1.197364    1.088818    1.092095
   17.000000    1.093853    1.067814    1.131474
   17.500000    1.100546    1.077603    1.009998
   18.000000    0.945385    0.978146    0.930988
   18.500000    0.840594    0.831440    0.855075
   19.000000    0.733290    0.728755    0.732335
   19.500000    0.621596    0.614859    0.682720
   20.000000    0.691936    0.675532    0.709534
   20.500000    0.609812    0.601715    0.657047
```

Every transition under 30 eV was moved up by the 0.484 eV that brings the gap to HSE06's, with its dipole kept, and ε₁ was found again. That takes the mean static permittivity from 3.22 to 3.10, with principal values from 3.08 to 3.12.

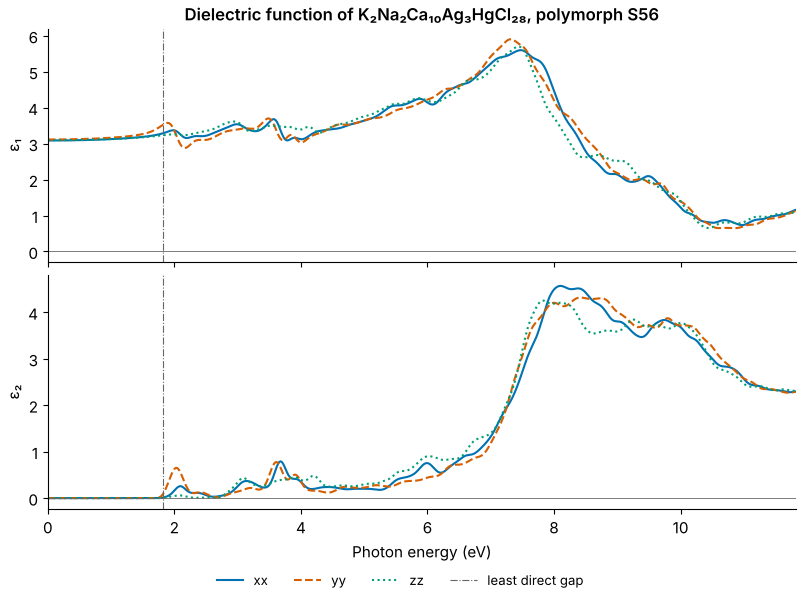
The real (top) and imaginary (bottom) diagonal parts of the dielectric tensor from independent transitions in r²SCAN+rVV10, moved up by 0.48 eV to HSE06's gap, smoothed by 0.05 eV.

The table gives the tensor that results, in the axes above, each value as a mean over 0.02 eV. The complex index is n + ik = √ε, the absorption coefficient is α = 4πk/λ, and the reflectance face on is |(√ε − 1)/(√ε + 1)|². In the table n, k and α are those of the mean of the tensor's diagonal, and R is the mean over its three principal polarisations.

| Energy (eV) | ε₁ xx | ε₁ yy | ε₁ zz | ε₁ xy | ε₁ xz | ε₁ yz | ε₂ xx | ε₂ yy | ε₂ zz | ε₂ xy | ε₂ xz | ε₂ yz | n | k | α (1/µm) | R (%) |
| --- | --- | --- | --- | --- | --- | --- | --- | --- | --- | --- | --- | --- | --- | --- | --- | --- |
| 0.0 | 3.09 | 3.11 | 3.09 | 0.02 | 0.00 | 0.00 | 0.00 | 0.00 | 0.00 | 0.00 | 0.00 | 0.00 | 1.760 | 0.000 | 0.00 | 7.6 |
| 0.5 | 3.10 | 3.13 | 3.10 | 0.02 | 0.00 | 0.01 | 0.00 | 0.00 | 0.00 | 0.00 | 0.00 | 0.00 | 1.763 | 0.000 | 0.00 | 7.6 |
| 0.9 | 3.12 | 3.15 | 3.12 | 0.02 | 0.00 | 0.01 | 0.00 | 0.00 | 0.00 | 0.00 | 0.00 | 0.00 | 1.769 | 0.000 | 0.00 | 7.7 |
| 1.0 | 3.12 | 3.16 | 3.13 | 0.02 | 0.00 | 0.01 | 0.00 | 0.00 | 0.00 | 0.00 | 0.00 | 0.00 | 1.771 | 0.000 | 0.00 | 7.7 |
| 1.1 | 3.13 | 3.18 | 3.13 | 0.02 | 0.00 | 0.01 | 0.00 | 0.00 | 0.00 | 0.00 | 0.00 | 0.00 | 1.774 | 0.000 | 0.00 | 7.8 |
| 1.2 | 3.14 | 3.19 | 3.14 | 0.02 | 0.01 | 0.01 | 0.00 | 0.00 | 0.00 | 0.00 | 0.00 | 0.00 | 1.777 | 0.000 | 0.00 | 7.8 |
| 1.3 | 3.16 | 3.21 | 3.15 | 0.02 | 0.01 | 0.01 | 0.00 | 0.00 | 0.00 | 0.00 | 0.00 | 0.00 | 1.781 | 0.000 | 0.00 | 7.9 |
| 1.4 | 3.17 | 3.23 | 3.16 | 0.02 | 0.01 | 0.02 | 0.00 | 0.00 | 0.00 | 0.00 | 0.00 | 0.00 | 1.786 | 0.000 | 0.00 | 8.0 |
| 1.5 | 3.19 | 3.26 | 3.17 | 0.02 | 0.01 | 0.02 | 0.00 | 0.00 | 0.00 | 0.00 | 0.00 | 0.00 | 1.791 | 0.000 | 0.00 | 8.0 |
| 1.6 | 3.21 | 3.31 | 3.19 | 0.03 | 0.01 | 0.03 | 0.00 | 0.00 | 0.00 | 0.00 | 0.00 | 0.00 | 1.799 | 0.000 | 0.00 | 8.1 |
| 1.7 | 3.24 | 3.39 | 3.21 | 0.03 | 0.01 | 0.05 | 0.00 | 0.00 | 0.00 | 0.00 | 0.00 | 0.00 | 1.810 | 0.000 | 0.00 | 8.3 |
| 1.8 | 3.28 | 3.50 | 3.23 | 0.04 | 0.01 | 0.06 | 0.00 | 0.00 | 0.00 | 0.00 | 0.00 | 0.00 | 1.826 | 0.000 | 0.00 | 8.5 |
| 1.9 | 3.33 | 3.62 | 3.25 | 0.01 | 0.00 | 0.07 | 0.04 | 0.30 | 0.02 | 0.03 | 0.01 | 0.07 | 1.845 | 0.033 | 0.63 | 8.8 |
| 2.0 | 3.40 | 3.39 | 3.26 | 0.01 | -0.02 | 0.04 | 0.16 | 0.70 | 0.05 | 0.02 | 0.00 | 0.14 | 1.832 | 0.082 | 1.67 | 8.8 |
| 2.1 | 3.24 | 2.91 | 3.24 | 0.00 | 0.00 | -0.07 | 0.30 | 0.57 | 0.06 | 0.02 | -0.03 | 0.14 | 1.771 | 0.088 | 1.88 | 7.9 |
| 2.2 | 3.13 | 2.87 | 3.24 | 0.00 | 0.03 | -0.10 | 0.14 | 0.19 | 0.03 | 0.00 | -0.02 | 0.04 | 1.755 | 0.034 | 0.75 | 7.5 |
| 2.3 | 3.21 | 3.07 | 3.28 | 0.02 | 0.03 | -0.06 | 0.11 | 0.09 | 0.01 | 0.00 | 0.00 | 0.01 | 1.785 | 0.019 | 0.44 | 8.0 |
| 2.4 | 3.21 | 3.11 | 3.32 | 0.01 | 0.03 | -0.04 | 0.12 | 0.14 | 0.01 | 0.00 | 0.00 | 0.02 | 1.792 | 0.025 | 0.60 | 8.1 |
| 2.5 | 3.21 | 3.09 | 3.35 | 0.02 | 0.04 | -0.05 | 0.06 | 0.10 | 0.01 | -0.01 | -0.01 | 0.02 | 1.794 | 0.016 | 0.42 | 8.1 |
| 2.6 | 3.28 | 3.15 | 3.39 | 0.03 | 0.05 | -0.05 | 0.02 | 0.02 | 0.01 | -0.01 | 0.00 | 0.01 | 1.810 | 0.005 | 0.13 | 8.3 |
| 2.7 | 3.36 | 3.25 | 3.47 | 0.03 | 0.07 | -0.04 | 0.04 | 0.01 | 0.01 | 0.00 | 0.01 | 0.01 | 1.833 | 0.006 | 0.16 | 8.6 |
| 2.8 | 3.42 | 3.33 | 3.57 | 0.02 | 0.10 | -0.06 | 0.06 | 0.05 | 0.08 | 0.01 | 0.04 | 0.02 | 1.855 | 0.017 | 0.49 | 9.0 |
| 2.9 | 3.51 | 3.37 | 3.61 | 0.03 | 0.11 | -0.08 | 0.12 | 0.11 | 0.19 | -0.03 | 0.11 | -0.02 | 1.870 | 0.037 | 1.10 | 9.2 |
| 3.0 | 3.56 | 3.39 | 3.63 | 0.09 | 0.07 | -0.04 | 0.25 | 0.14 | 0.34 | -0.02 | 0.22 | -0.06 | 1.879 | 0.064 | 1.96 | 9.4 |
| 3.1 | 3.46 | 3.43 | 3.43 | 0.12 | -0.11 | 0.03 | 0.38 | 0.18 | 0.48 | 0.05 | 0.27 | -0.04 | 1.856 | 0.093 | 2.94 | 9.1 |
| 3.2 | 3.37 | 3.41 | 3.33 | 0.06 | -0.21 | 0.03 | 0.36 | 0.23 | 0.31 | 0.16 | 0.13 | 0.04 | 1.838 | 0.082 | 2.67 | 8.8 |
| 3.3 | 3.33 | 3.42 | 3.38 | -0.08 | -0.22 | -0.02 | 0.28 | 0.18 | 0.27 | 0.09 | 0.03 | 0.06 | 1.839 | 0.067 | 2.24 | 8.8 |
| 3.4 | 3.42 | 3.59 | 3.44 | -0.03 | -0.16 | -0.07 | 0.22 | 0.19 | 0.25 | -0.02 | -0.03 | 0.08 | 1.867 | 0.058 | 2.01 | 9.2 |
| 3.5 | 3.60 | 3.76 | 3.50 | 0.05 | -0.16 | -0.16 | 0.24 | 0.48 | 0.31 | 0.03 | -0.04 | 0.02 | 1.905 | 0.089 | 3.17 | 9.8 |
| 3.6 | 3.75 | 3.43 | 3.50 | -0.01 | -0.15 | -0.12 | 0.62 | 0.86 | 0.37 | 0.09 | -0.11 | -0.09 | 1.894 | 0.163 | 5.94 | 9.9 |
| 3.7 | 3.21 | 3.01 | 3.46 | -0.03 | -0.08 | -0.06 | 0.87 | 0.58 | 0.40 | 0.03 | -0.13 | -0.07 | 1.805 | 0.171 | 6.42 | 8.6 |
| 3.8 | 3.06 | 3.25 | 3.47 | -0.01 | -0.08 | -0.11 | 0.44 | 0.33 | 0.40 | 0.05 | -0.11 | -0.10 | 1.808 | 0.108 | 4.15 | 8.4 |
| 3.9 | 3.20 | 3.20 | 3.43 | -0.05 | -0.05 | -0.01 | 0.43 | 0.57 | 0.47 | 0.01 | -0.19 | -0.19 | 1.815 | 0.135 | 5.32 | 8.6 |
| 4.0 | 3.10 | 2.98 | 3.37 | 0.01 | 0.07 | 0.07 | 0.36 | 0.35 | 0.39 | 0.00 | -0.16 | -0.08 | 1.777 | 0.103 | 4.16 | 8.0 |
| 4.1 | 3.18 | 3.13 | 3.49 | -0.01 | 0.07 | 0.01 | 0.20 | 0.16 | 0.37 | 0.05 | -0.08 | -0.06 | 1.809 | 0.068 | 2.84 | 8.3 |
| 4.2 | 3.30 | 3.25 | 3.40 | -0.04 | 0.08 | 0.03 | 0.19 | 0.16 | 0.53 | 0.03 | -0.08 | -0.11 | 1.823 | 0.081 | 3.43 | 8.6 |
| 4.3 | 3.36 | 3.29 | 3.27 | -0.05 | 0.09 | 0.09 | 0.23 | 0.15 | 0.36 | 0.00 | -0.02 | -0.07 | 1.819 | 0.068 | 2.95 | 8.5 |
| 4.4 | 3.38 | 3.37 | 3.39 | -0.04 | 0.06 | 0.07 | 0.24 | 0.12 | 0.24 | -0.03 | 0.01 | -0.01 | 1.839 | 0.054 | 2.42 | 8.8 |
| 4.5 | 3.40 | 3.48 | 3.48 | -0.01 | 0.02 | 0.04 | 0.24 | 0.13 | 0.25 | -0.04 | 0.02 | -0.01 | 1.858 | 0.055 | 2.50 | 9.1 |
| 4.6 | 3.42 | 3.55 | 3.54 | 0.03 | -0.01 | 0.03 | 0.21 | 0.21 | 0.27 | -0.04 | -0.02 | -0.01 | 1.873 | 0.062 | 2.89 | 9.3 |
| 4.7 | 3.48 | 3.52 | 3.56 | 0.05 | 0.02 | 0.03 | 0.19 | 0.25 | 0.27 | 0.00 | -0.06 | -0.03 | 1.877 | 0.063 | 3.02 | 9.3 |
| 4.8 | 3.55 | 3.54 | 3.62 | 0.04 | 0.06 | 0.05 | 0.20 | 0.23 | 0.25 | 0.04 | -0.05 | -0.04 | 1.890 | 0.059 | 2.89 | 9.5 |
| 4.9 | 3.58 | 3.58 | 3.70 | 0.01 | 0.07 | 0.08 | 0.20 | 0.22 | 0.26 | 0.04 | -0.01 | -0.03 | 1.904 | 0.060 | 2.98 | 9.7 |
| 5.0 | 3.64 | 3.64 | 3.76 | 0.00 | 0.05 | 0.10 | 0.20 | 0.22 | 0.30 | 0.03 | 0.00 | 0.01 | 1.919 | 0.063 | 3.18 | 10.0 |
| 5.1 | 3.69 | 3.70 | 3.80 | 0.00 | 0.06 | 0.07 | 0.20 | 0.26 | 0.31 | 0.03 | 0.00 | 0.05 | 1.933 | 0.067 | 3.44 | 10.2 |
| 5.2 | 3.76 | 3.71 | 3.88 | -0.01 | 0.05 | 0.05 | 0.18 | 0.28 | 0.31 | 0.04 | 0.02 | 0.05 | 1.946 | 0.066 | 3.49 | 10.4 |
| 5.3 | 3.89 | 3.74 | 3.97 | -0.03 | 0.04 | 0.04 | 0.18 | 0.26 | 0.37 | 0.02 | 0.02 | 0.05 | 1.968 | 0.068 | 3.67 | 10.7 |
| 5.4 | 4.02 | 3.82 | 4.05 | -0.04 | 0.01 | 0.04 | 0.26 | 0.24 | 0.41 | 0.00 | 0.01 | 0.07 | 1.993 | 0.076 | 4.15 | 11.1 |
| 5.5 | 4.07 | 3.93 | 4.13 | -0.03 | 0.05 | 0.00 | 0.40 | 0.28 | 0.54 | -0.02 | -0.04 | 0.10 | 2.013 | 0.101 | 5.62 | 11.4 |
| 5.6 | 4.06 | 3.97 | 4.08 | 0.00 | 0.12 | -0.06 | 0.43 | 0.35 | 0.59 | -0.04 | 0.00 | 0.06 | 2.013 | 0.114 | 6.45 | 11.4 |
| 5.7 | 4.12 | 4.00 | 4.17 | 0.06 | 0.12 | -0.03 | 0.46 | 0.37 | 0.59 | -0.03 | 0.10 | 0.00 | 2.028 | 0.117 | 6.75 | 11.7 |
| 5.8 | 4.21 | 4.06 | 4.25 | 0.05 | 0.02 | -0.01 | 0.52 | 0.37 | 0.69 | 0.03 | 0.18 | 0.02 | 2.047 | 0.129 | 7.59 | 12.0 |
| 5.9 | 4.27 | 4.15 | 4.27 | 0.01 | -0.11 | -0.03 | 0.68 | 0.39 | 0.84 | 0.06 | 0.14 | 0.01 | 2.062 | 0.155 | 9.24 | 12.3 |
| 6.0 | 4.13 | 4.23 | 4.19 | -0.02 | -0.16 | 0.00 | 0.78 | 0.45 | 0.91 | 0.03 | -0.02 | -0.03 | 2.053 | 0.174 | 10.58 | 12.2 |
| 6.1 | 4.06 | 4.29 | 4.15 | 0.00 | -0.04 | 0.06 | 0.65 | 0.47 | 0.89 | 0.02 | -0.11 | -0.01 | 2.047 | 0.163 | 10.10 | 12.1 |
| 6.2 | 4.24 | 4.43 | 4.18 | -0.01 | 0.05 | 0.07 | 0.52 | 0.49 | 0.83 | 0.03 | -0.07 | 0.06 | 2.074 | 0.147 | 9.27 | 12.4 |
| 6.3 | 4.45 | 4.54 | 4.30 | -0.03 | 0.06 | 0.00 | 0.61 | 0.64 | 0.82 | 0.01 | 0.00 | 0.10 | 2.111 | 0.163 | 10.43 | 13.0 |
| 6.4 | 4.53 | 4.52 | 4.38 | 0.02 | 0.03 | -0.04 | 0.73 | 0.73 | 0.85 | -0.02 | -0.01 | 0.06 | 2.124 | 0.181 | 11.73 | 13.2 |
| 6.5 | 4.63 | 4.59 | 4.53 | 0.04 | 0.06 | -0.02 | 0.81 | 0.71 | 0.85 | 0.05 | -0.02 | 0.02 | 2.148 | 0.184 | 12.13 | 13.6 |
| 6.6 | 4.67 | 4.72 | 4.73 | -0.01 | 0.08 | 0.01 | 0.93 | 0.75 | 0.98 | 0.08 | 0.00 | 0.05 | 2.179 | 0.203 | 13.61 | 14.1 |
| 6.7 | 4.74 | 4.84 | 4.79 | -0.04 | 0.11 | -0.01 | 0.93 | 0.84 | 1.20 | 0.08 | 0.03 | 0.09 | 2.201 | 0.225 | 15.28 | 14.5 |
| 6.8 | 4.92 | 4.95 | 4.78 | -0.10 | 0.08 | -0.07 | 1.01 | 0.88 | 1.28 | 0.06 | 0.10 | 0.09 | 2.222 | 0.238 | 16.43 | 14.9 |
| 6.9 | 5.06 | 5.19 | 4.86 | -0.11 | 0.05 | -0.07 | 1.15 | 0.95 | 1.32 | -0.02 | 0.10 | 0.05 | 2.259 | 0.252 | 17.65 | 15.5 |
| 7.0 | 5.22 | 5.43 | 5.03 | -0.08 | 0.03 | -0.06 | 1.31 | 1.18 | 1.38 | -0.05 | 0.12 | 0.04 | 2.304 | 0.280 | 19.87 | 16.2 |
| 7.1 | 5.38 | 5.60 | 5.27 | -0.08 | 0.01 | -0.06 | 1.56 | 1.44 | 1.56 | -0.07 | 0.13 | 0.06 | 2.349 | 0.324 | 23.32 | 17.0 |
| 7.2 | 5.41 | 5.77 | 5.45 | -0.03 | -0.05 | -0.05 | 1.85 | 1.72 | 1.87 | -0.13 | 0.16 | 0.07 | 2.385 | 0.381 | 27.78 | 17.8 |
| 7.3 | 5.47 | 5.94 | 5.54 | 0.07 | -0.09 | -0.12 | 2.04 | 2.18 | 2.18 | -0.10 | 0.10 | 0.16 | 2.417 | 0.441 | 32.65 | 18.6 |
| 7.4 | 5.57 | 5.83 | 5.71 | 0.06 | -0.08 | -0.28 | 2.33 | 2.68 | 2.58 | -0.03 | 0.08 | 0.10 | 2.444 | 0.518 | 38.82 | 19.4 |
| 7.5 | 5.62 | 5.72 | 5.68 | 0.05 | -0.11 | -0.34 | 2.72 | 3.04 | 3.20 | -0.04 | 0.05 | -0.04 | 2.458 | 0.608 | 46.20 | 20.2 |
| 7.6 | 5.48 | 5.51 | 5.32 | 0.07 | -0.07 | -0.33 | 3.13 | 3.52 | 3.77 | -0.03 | 0.02 | -0.24 | 2.438 | 0.712 | 54.88 | 20.9 |
| 7.7 | 5.35 | 5.09 | 4.88 | 0.06 | -0.08 | -0.17 | 3.38 | 3.77 | 4.05 | 0.03 | 0.06 | -0.36 | 2.391 | 0.781 | 60.97 | 21.0 |
| 7.8 | 5.28 | 4.85 | 4.38 | 0.02 | -0.12 | 0.02 | 3.78 | 3.90 | 4.29 | -0.03 | 0.04 | -0.41 | 2.357 | 0.846 | 66.92 | 21.4 |
| 7.9 | 4.96 | 4.58 | 3.94 | 0.11 | -0.13 | 0.21 | 4.26 | 4.13 | 4.20 | -0.02 | -0.02 | -0.25 | 2.307 | 0.910 | 72.82 | 21.6 |
| 8.0 | 4.46 | 4.18 | 3.73 | 0.09 | -0.09 | 0.15 | 4.51 | 4.23 | 4.18 | 0.06 | -0.03 | -0.09 | 2.246 | 0.959 | 77.74 | 21.6 |
| 8.1 | 3.99 | 3.90 | 3.46 | 0.05 | -0.09 | 0.11 | 4.59 | 4.14 | 4.22 | 0.07 | -0.06 | -0.11 | 2.182 | 0.989 | 81.19 | 21.4 |
| 8.2 | 3.62 | 3.80 | 3.17 | 0.03 | -0.03 | 0.16 | 4.52 | 4.13 | 4.18 | 0.05 | -0.06 | -0.08 | 2.131 | 1.003 | 83.34 | 21.2 |
| 8.3 | 3.40 | 3.65 | 2.87 | 0.05 | 0.00 | 0.14 | 4.49 | 4.26 | 4.12 | 0.06 | -0.01 | -0.02 | 2.088 | 1.027 | 86.39 | 21.2 |
| 8.4 | 3.11 | 3.37 | 2.62 | 0.04 | -0.05 | 0.13 | 4.53 | 4.33 | 3.85 | 0.10 | 0.04 | -0.02 | 2.030 | 1.043 | 88.77 | 20.9 |
| 8.5 | 2.77 | 3.14 | 2.61 | -0.04 | -0.11 | 0.15 | 4.44 | 4.30 | 3.63 | 0.14 | 0.00 | 0.01 | 1.981 | 1.041 | 89.69 | 20.5 |
| 8.6 | 2.58 | 2.97 | 2.66 | -0.11 | -0.08 | 0.13 | 4.25 | 4.28 | 3.53 | 0.03 | -0.09 | 0.07 | 1.949 | 1.031 | 89.83 | 20.1 |
| 8.7 | 2.44 | 2.78 | 2.69 | -0.02 | -0.01 | 0.07 | 4.18 | 4.30 | 3.56 | -0.04 | -0.07 | 0.10 | 1.929 | 1.041 | 91.78 | 20.1 |
| 8.8 | 2.22 | 2.54 | 2.63 | 0.02 | -0.03 | 0.03 | 4.07 | 4.30 | 3.61 | 0.01 | 0.01 | 0.08 | 1.891 | 1.055 | 94.13 | 20.2 |
| 8.9 | 2.14 | 2.26 | 2.54 | 0.02 | -0.08 | 0.01 | 3.84 | 4.16 | 3.60 | 0.00 | -0.03 | 0.06 | 1.846 | 1.047 | 94.44 | 19.7 |
| 9.0 | 2.16 | 2.19 | 2.51 | 0.08 | -0.06 | 0.00 | 3.81 | 4.00 | 3.57 | 0.04 | -0.05 | 0.06 | 1.833 | 1.034 | 94.35 | 19.4 |
| 9.1 | 2.02 | 2.08 | 2.53 | 0.04 | -0.07 | -0.02 | 3.77 | 3.93 | 3.65 | 0.12 | -0.06 | 0.05 | 1.815 | 1.042 | 96.14 | 19.5 |
| 9.2 | 1.93 | 1.98 | 2.40 | -0.04 | -0.08 | -0.04 | 3.62 | 3.80 | 3.82 | 0.13 | -0.10 | 0.02 | 1.789 | 1.048 | 97.71 | 19.4 |
| 9.3 | 1.95 | 1.99 | 2.13 | -0.08 | -0.03 | 0.00 | 3.50 | 3.66 | 3.85 | 0.09 | -0.16 | -0.02 | 1.763 | 1.041 | 98.15 | 19.1 |
| 9.4 | 2.03 | 2.03 | 1.99 | -0.08 | 0.05 | 0.02 | 3.44 | 3.71 | 3.71 | 0.04 | -0.13 | 0.01 | 1.755 | 1.031 | 98.22 | 18.9 |
| 9.5 | 2.13 | 1.90 | 1.99 | -0.05 | 0.06 | 0.03 | 3.59 | 3.74 | 3.68 | 0.02 | -0.09 | 0.01 | 1.759 | 1.044 | 100.48 | 19.2 |
| 9.6 | 1.98 | 1.86 | 1.87 | -0.04 | 0.08 | 0.05 | 3.76 | 3.63 | 3.75 | 0.05 | -0.05 | 0.05 | 1.743 | 1.066 | 103.71 | 19.5 |
| 9.7 | 1.80 | 1.93 | 1.72 | -0.10 | 0.03 | -0.01 | 3.83 | 3.75 | 3.70 | 0.05 | -0.01 | 0.10 | 1.731 | 1.086 | 106.80 | 19.9 |
| 9.8 | 1.55 | 1.66 | 1.64 | -0.09 | -0.01 | -0.08 | 3.83 | 3.92 | 3.64 | -0.04 | -0.04 | 0.03 | 1.695 | 1.120 | 111.22 | 20.4 |
| 9.9 | 1.41 | 1.44 | 1.62 | -0.02 | 0.02 | -0.02 | 3.74 | 3.75 | 3.68 | -0.01 | -0.08 | -0.04 | 1.659 | 1.123 | 112.66 | 20.3 |
| 10.0 | 1.22 | 1.41 | 1.41 | -0.07 | 0.07 | 0.04 | 3.70 | 3.71 | 3.80 | 0.02 | -0.04 | 0.00 | 1.631 | 1.146 | 116.19 | 20.8 |
| 10.1 | 1.07 | 1.27 | 1.14 | -0.07 | 0.02 | 0.03 | 3.51 | 3.72 | 3.71 | -0.04 | -0.03 | 0.07 | 1.579 | 1.155 | 118.21 | 20.9 |
| 10.2 | 1.04 | 1.09 | 0.95 | -0.01 | 0.06 | -0.03 | 3.44 | 3.70 | 3.60 | -0.04 | -0.09 | 0.10 | 1.541 | 1.162 | 120.14 | 21.0 |
| 10.3 | 0.85 | 0.87 | 0.76 | 0.00 | 0.13 | -0.09 | 3.32 | 3.54 | 3.42 | 0.00 | -0.04 | 0.07 | 1.475 | 1.162 | 121.26 | 21.1 |
| 10.4 | 0.83 | 0.82 | 0.65 | -0.02 | 0.11 | -0.11 | 3.14 | 3.38 | 3.17 | 0.02 | 0.05 | 0.01 | 1.429 | 1.130 | 119.13 | 20.4 |
| 10.5 | 0.79 | 0.69 | 0.66 | -0.06 | 0.05 | -0.10 | 3.01 | 3.27 | 2.91 | 0.00 | 0.04 | -0.01 | 1.389 | 1.103 | 117.40 | 19.8 |
| 10.6 | 0.83 | 0.64 | 0.78 | -0.05 | 0.08 | -0.10 | 2.85 | 3.05 | 2.77 | -0.05 | 0.06 | -0.05 | 1.367 | 1.058 | 113.64 | 18.7 |
| 10.7 | 0.89 | 0.66 | 0.81 | 0.04 | 0.00 | -0.07 | 2.83 | 2.93 | 2.75 | -0.04 | 0.09 | -0.07 | 1.366 | 1.039 | 112.66 | 18.2 |
| 10.8 | 0.83 | 0.65 | 0.80 | 0.02 | -0.03 | -0.04 | 2.81 | 2.82 | 2.68 | 0.06 | 0.02 | -0.07 | 1.347 | 1.027 | 112.43 | 17.9 |
| 10.9 | 0.76 | 0.64 | 0.78 | -0.06 | 0.01 | -0.05 | 2.74 | 2.69 | 2.60 | 0.04 | 0.00 | -0.07 | 1.323 | 1.012 | 111.78 | 17.6 |
| 11.0 | 0.72 | 0.71 | 0.80 | -0.08 | 0.02 | -0.01 | 2.56 | 2.56 | 2.45 | 0.00 | 0.03 | -0.10 | 1.299 | 0.971 | 108.25 | 16.6 |
| 11.1 | 0.82 | 0.75 | 0.92 | -0.04 | -0.01 | 0.03 | 2.44 | 2.52 | 2.39 | -0.04 | 0.04 | -0.09 | 1.307 | 0.937 | 105.46 | 15.7 |
| 11.2 | 0.90 | 0.75 | 0.98 | -0.02 | -0.02 | 0.05 | 2.43 | 2.43 | 2.40 | -0.01 | 0.02 | -0.06 | 1.312 | 0.921 | 104.59 | 15.3 |
| 11.3 | 0.89 | 0.85 | 0.96 | -0.05 | -0.02 | 0.04 | 2.38 | 2.34 | 2.41 | -0.01 | -0.01 | -0.03 | 1.312 | 0.905 | 103.70 | 14.9 |
| 11.4 | 0.96 | 0.92 | 0.96 | -0.05 | 0.03 | 0.02 | 2.33 | 2.36 | 2.34 | -0.05 | -0.02 | -0.01 | 1.318 | 0.889 | 102.68 | 14.5 |
| 11.5 | 0.99 | 0.92 | 1.04 | -0.02 | 0.03 | 0.01 | 2.33 | 2.33 | 2.31 | -0.05 | 0.04 | -0.02 | 1.325 | 0.877 | 102.20 | 14.2 |
| 11.6 | 1.02 | 0.97 | 1.06 | -0.01 | -0.03 | 0.01 | 2.31 | 2.29 | 2.35 | -0.03 | 0.05 | -0.05 | 1.332 | 0.869 | 102.22 | 14.0 |
| 11.7 | 1.06 | 1.03 | 1.05 | -0.02 | -0.03 | 0.05 | 2.28 | 2.26 | 2.33 | -0.03 | 0.00 | -0.05 | 1.335 | 0.857 | 101.63 | 13.7 |
| 11.8 | 1.16 | 1.13 | 1.10 | -0.02 | -0.02 | 0.04 | 2.29 | 2.29 | 2.31 | -0.05 | 0.01 | -0.01 | 1.357 | 0.845 | 101.08 | 13.4 |
| 12.0 | 1.15 | 1.10 | 1.13 | 0.05 | -0.06 | 0.04 | 2.46 | 2.43 | 2.36 | -0.06 | -0.03 | 0.01 | 1.378 | 0.876 | 106.59 | 14.2 |
| 12.5 | 0.88 | 0.94 | 1.10 | 0.00 | 0.04 | 0.06 | 2.52 | 2.62 | 2.59 | -0.03 | 0.00 | 0.02 | 1.365 | 0.944 | 119.54 | 15.8 |
| 13.0 | 0.77 | 0.71 | 0.79 | 0.02 | 0.00 | -0.05 | 2.54 | 2.69 | 2.59 | 0.00 | 0.03 | -0.02 | 1.317 | 0.988 | 130.23 | 17.0 |
| 13.5 | 0.57 | 0.40 | 0.45 | -0.03 | 0.03 | 0.04 | 2.43 | 2.40 | 2.55 | -0.07 | 0.05 | 0.00 | 1.221 | 1.007 | 137.75 | 17.9 |
| 14.0 | 0.25 | 0.18 | 0.19 | 0.01 | -0.03 | -0.01 | 2.30 | 2.26 | 2.29 | 0.03 | 0.02 | 0.03 | 1.118 | 1.022 | 145.07 | 19.2 |
| 14.5 | 0.16 | 0.10 | 0.13 | 0.01 | 0.00 | -0.02 | 2.12 | 2.12 | 2.03 | 0.01 | -0.02 | 0.00 | 1.054 | 0.992 | 145.77 | 19.0 |
| 15.0 | -0.04 | -0.03 | 0.07 | -0.02 | -0.01 | 0.00 | 1.94 | 1.95 | 1.92 | -0.03 | 0.00 | -0.03 | 0.985 | 0.984 | 149.62 | 19.7 |
| 15.5 | -0.02 | -0.11 | -0.14 | 0.02 | 0.01 | 0.06 | 1.69 | 1.66 | 1.70 | -0.03 | -0.01 | -0.06 | 0.891 | 0.942 | 147.96 | 20.1 |
| 16.0 | -0.03 | -0.12 | -0.04 | 0.00 | 0.05 | -0.02 | 1.41 | 1.37 | 1.38 | -0.01 | 0.00 | 0.03 | 0.814 | 0.851 | 138.08 | 18.9 |
| 16.5 | 0.00 | -0.05 | -0.01 | 0.02 | 0.02 | 0.02 | 1.29 | 1.26 | 1.23 | 0.00 | -0.02 | 0.02 | 0.787 | 0.801 | 133.88 | 17.9 |
| 17.0 | 0.05 | 0.07 | 0.10 | -0.01 | 0.00 | -0.01 | 1.19 | 1.09 | 1.09 | -0.02 | 0.00 | 0.01 | 0.774 | 0.726 | 125.08 | 15.7 |
| 17.5 | 0.08 | 0.15 | 0.11 | 0.03 | 0.00 | -0.01 | 1.09 | 1.07 | 1.13 | 0.01 | 0.00 | 0.02 | 0.780 | 0.703 | 124.73 | 14.8 |
| 18.0 | 0.09 | 0.10 | 0.12 | 0.04 | 0.01 | 0.03 | 1.10 | 1.08 | 1.01 | 0.00 | 0.00 | 0.00 | 0.764 | 0.694 | 126.59 | 14.9 |
| 18.5 | 0.04 | 0.05 | 0.11 | -0.01 | 0.01 | 0.00 | 0.94 | 0.97 | 0.93 | 0.02 | 0.02 | 0.03 | 0.713 | 0.664 | 124.48 | 15.5 |
| 19.0 | 0.05 | 0.06 | 0.14 | 0.01 | 0.00 | -0.02 | 0.84 | 0.83 | 0.86 | -0.02 | -0.01 | 0.03 | 0.682 | 0.616 | 118.53 | 15.0 |
| 19.5 | 0.10 | 0.12 | 0.14 | -0.01 | 0.00 | -0.04 | 0.73 | 0.72 | 0.73 | 0.01 | 0.00 | -0.02 | 0.655 | 0.555 | 109.79 | 14.1 |
| 20.0 | 0.26 | 0.21 | 0.24 | -0.01 | 0.00 | 0.00 | 0.63 | 0.61 | 0.68 | -0.01 | 0.00 | -0.03 | 0.680 | 0.472 | 95.61 | 10.7 |
| 20.5 | 0.26 | 0.28 | 0.27 | 0.00 | 0.00 | -0.01 | 0.69 | 0.68 | 0.71 | 0.02 | 0.02 | 0.01 | 0.713 | 0.487 | 101.17 | 10.1 |
| 21.0 | 0.23 | 0.26 | 0.22 | -0.02 | -0.01 | -0.01 | 0.61 | 0.60 | 0.65 | 0.00 | -0.01 | -0.01 | 0.671 | 0.462 | 98.30 | 10.7 |

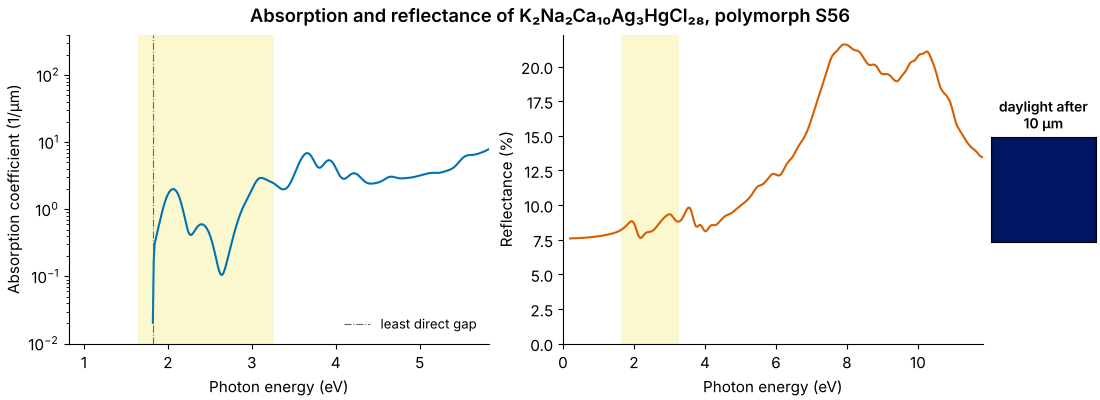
The absorption coefficient of the mean permittivity (left), and the reflectance face on as a mean over polarisations, smoothed by 0.05 eV (middle), moved up by 0.48 eV to HSE06's gap. Yellow marks the visible range. The square is the colour of daylight after 10 µm of the crystal, with no loss to reflection.

Daylight that has passed 10 µm of the crystal has the CIELAB coordinates L* 12, a* 27, b* -47, which is dark blue. With no shift it has L* 44, a* -3, b* 76, which is yellow. Daylight and the eye are the CIE's standards, D65 and the observer of 1931.

These are the most prominent peaks of the mean ε₂ between bands below 12 eV, after smoothing by 0.1 eV. The shares are those of the transitions within 0.25 eV of each, by the shells on which they start and end.

| Energy (eV) | ε₂ | Largest shares |
| --- | --- | --- |
| 2.06 | 0.25 | Ag d → Hg s 32%, Ag d → Cl p 22% and Cl p → Hg s 15% |
| 3.66 | 0.54 | Cl p → Cl p 14% and Cl p → Hg s 14% |
| 8.12 | 4.29 | Cl p → Ca d 57% and Ag d → Ca d 21% |

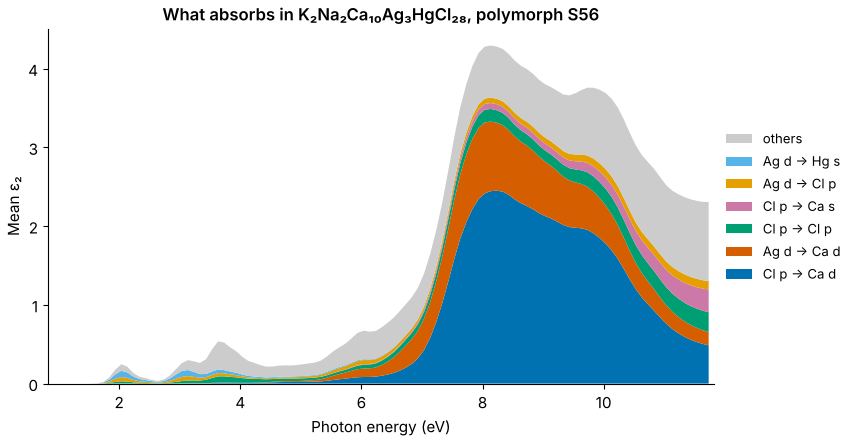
The mean ε₂, moved up by 0.48 eV to HSE06's gap, smoothed by 0.1 eV and split by the shells on which its transitions start and end. The shares are those at the coarser mesh's points, by the states' weights in the atoms' spheres.

#### Energy loss and films

A fast electron loses energy in proportion to −Im(1/ε), which peaks at a plasmon, where ε₁ passes through zero. A peak at which ε₁ stays far from zero comes from transitions between bands, and the main plasmon can lie above the range shown. Local fields, which are left out, move such peaks, and transitions above 30 eV count here only by their static part. The curve is highest near the end of its range, and isn't reliable there, since local fields can damp such a rise strongly and the calculated bands are running out.

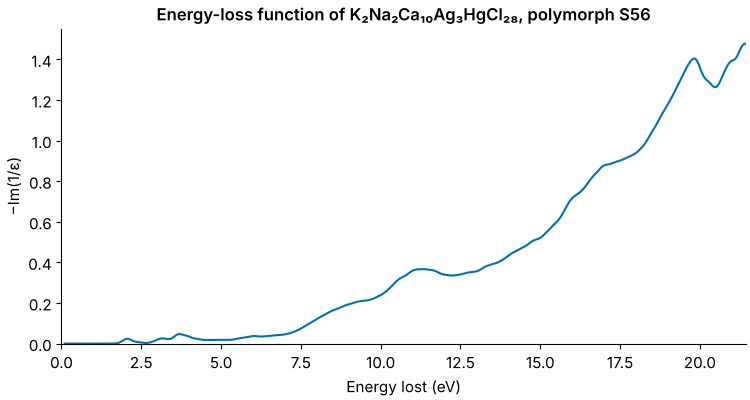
The loss function of the mean permittivity, as fast electrons would see it at small angles, moved up by 0.48 eV to HSE06's gap, smoothed by 0.1 eV.

A free-standing film of thickness d passes the share |(1 − r²) e^(iδ) / (1 − r² e^(2iδ))|² of the light, with r = (√ε − 1)/(√ε + 1) and δ = 2π √ε d/λ. The table gives it in %, for the mean permittivity.

| Wavelength (nm) | 50 nm | 200 nm | 1000 nm |
| --- | --- | --- | --- |
| 193 | 46.2 | 7.0 | 0.0 |
| 248 | 71.6 | 46.6 | 3.3 |
| 355 | 60.3 | 47.0 | 4.0 |
| 405 | 61.7 | 51.7 | 5.5 |
| 486 | 74.4 | 69.1 | 59.1 |
| 589 | 72.7 | 59.9 | 14.0 |
| 656 | 77.2 | 82.8 | 44.4 |
| 1064 | 91.6 | 78.4 | 78.0 |
| 1550 | 95.8 | 73.9 | 82.3 |
| 2500 | 98.3 | 82.3 | 75.2 |

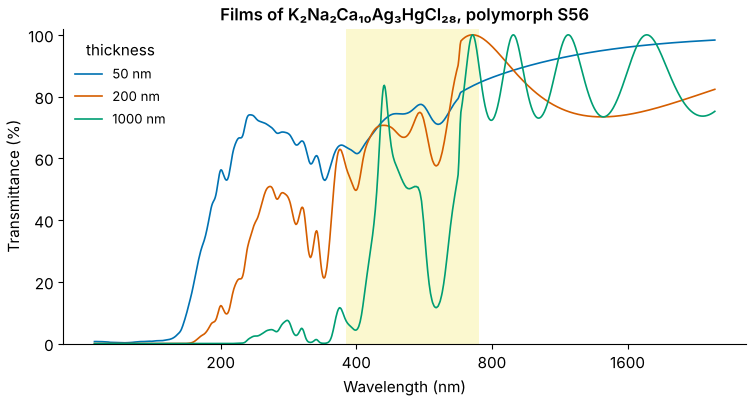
The transmittance of free-standing films of fine grains, with their interference fringes, moved up by 0.48 eV to HSE06's gap. Yellow marks the visible range.

#### Refractive index

Under the gap the principal indices are the roots of the tensor's eigenvalues, and the birefringence is the greatest less the least. The lattice's part, which lowers the index in the infrared, is left out.

| Wavelength (nm) | Least | Middle | Greatest | Mean | Birefringence |
| --- | --- | --- | --- | --- | --- |
| 1064 | 1.770 | 1.771 | 1.787 | 1.776 | 0.017 |
| 1550 | 1.762 | 1.764 | 1.776 | 1.767 | 0.014 |
| 2500 | 1.757 | 1.761 | 1.770 | 1.763 | 0.013 |
| 5000 | 1.756 | 1.759 | 1.768 | 1.761 | 0.012 |

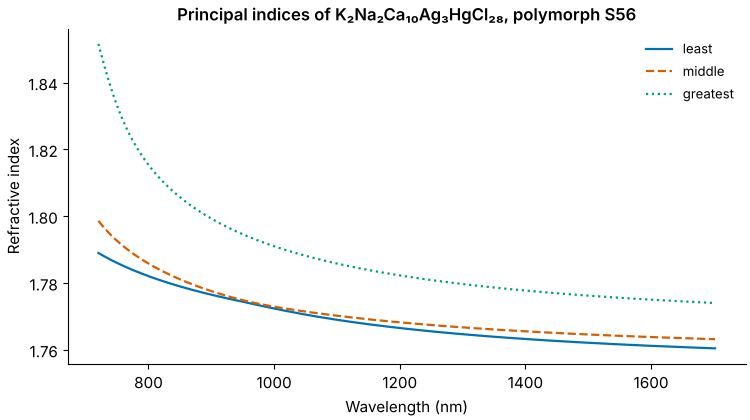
The three principal refractive indices where the crystal doesn't absorb by direct transitions, moved up by 0.48 eV to HSE06's gap. The lattice's part is left out.

Up to 1.37 eV the mean permittivity fits Sellmeier's form n² = 2.7784 + 0.3197 λ²/(λ² − 0.17137), with λ in µm, and misses by 1.1e-04 as a root mean square. From it come the group index, n − λ dn/dλ, and the dispersion of the group velocity, λ³/(2πc²) d²n/dλ². The lattice's part, which turns the dispersion negative in the infrared, is left out.

| Wavelength (nm) | Index | Group index | Dispersion (fs²/mm) |
| --- | --- | --- | --- |
| 1064 | 1.776 | 1.814 | 263 |
| 1550 | 1.767 | 1.782 | 136 |
| 2500 | 1.763 | 1.768 | 72 |

#### As a solar absorber

A film of thickness d with a mirror behind it absorbs the share 1 − exp(−2αd) of each energy in the standard spectrum AM1.5G (ASTM G173, 1000 W/m²), which gives its short-circuit current J. Its dark current is taken as the emission of a perfect absorber with its gap of 0.7670 eV, without spin–orbit coupling, at 300 K: J₀ = 2πq (kT)³ (x² + 2x + 2) exp(−x)/(h³c²) = 3.36e-08 mA/cm², with q the electron's charge and x the gap over kT. So a weak edge lowers the current, and isn't allowed to raise the open-circuit voltage, V = kT ln(J/J₀ + 1)/q. The efficiency is the greatest power on the diode's curve, J × V × the fill factor, over the sunlight's. All the sunlight above the gap would give 56.6 mA/cm² and 25.4%, which is Shockley and Queisser's limit. Defects, reflection and transport are left out.

| Thickness (nm) | J (mA/cm²) | Share of the light above the gap (%) | V (V) | Fill factor | Efficiency (%) |
| --- | --- | --- | --- | --- | --- |
| 50 | 1.84 | 3 | 0.461 | 0.792 | 0.7 |
| 100 | 3.38 | 6 | 0.476 | 0.796 | 1.3 |
| 200 | 5.82 | 10 | 0.490 | 0.801 | 2.3 |
| 500 | 10.26 | 18 | 0.505 | 0.805 | 4.2 |
| 1000 | 13.71 | 24 | 0.513 | 0.807 | 5.7 |
| 2000 | 16.42 | 29 | 0.517 | 0.808 | 6.9 |
| 5000 | 18.36 | 32 | 0.520 | 0.809 | 7.7 |

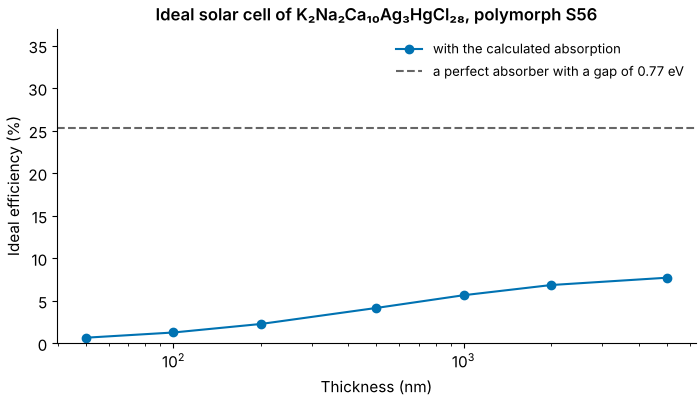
An ideal solar cell's efficiency against the film's thickness, with two passes of the light and a perfect absorber's dark current.

#### Error bars

Each value was found again from the coarser mesh's spectrum, and its error bar is the size of the change. That covers the sampling of the Brillouin zone alone, and not along a₃, where both meshes have the same count. The last column has each value with r²SCAN+rVV10's own gap, and so shows how much it hangs on the functional. Neither covers excitons, local fields or the lattice's motion.

|  | Finer mesh | Coarser mesh | ± | Shifted by 1.00 eV | With no shift |
| --- | --- | --- | --- | --- | --- |
| Mean electronic permittivity after the shift | 3.098 | 3.103 | 0.005 | 2.985 | 3.222 |
| Least principal permittivity | 3.080 | 3.081 | 0.001 | 2.969 | 3.201 |
| Greatest principal permittivity | 3.122 | 3.135 | 0.013 | 3.004 | 3.255 |
| Mean index at 1064 nm | 1.7762 | 1.7779 | 0.0017 | 1.7389 | 1.8268 |
| Birefringence at 1064 nm without local fields | 0.0174 | 0.0224 | 0.0050 | 0.0123 | 0.0468 |
| Energy at which absorption first reaches 1 per µm (eV) | 1.939 | 1.927 | 0.013 | 2.434 | 1.486 |
| Absorption 0.5 eV above the least direct gap (1/µm) | 0.48 | 0.27 | 0.21 | 0.60 | 0.38 |
| Absorption 1 eV above the least direct gap (1/µm) | 0.60 | 0.71 | 0.12 | 0.71 | 0.49 |
| Ideal solar efficiency of a 500 nm film (%) | 4.17 | 4.29 | 0.12 | 4.38 | – |
| Ideal solar efficiency of a 2 µm film (%) | 6.86 | 7.02 | 0.16 | 6.66 | – |
| Solar limit of a perfect absorber with the same gap (%) | 25.35 | 25.35 | 0.00 | 32.95 | – |
| Reflectance at 589 nm (%) | 7.87 | 8.12 | 0.26 | 7.83 | 8.55 |

#### Limits

HSE06's gap rests on a 1×1×1 mesh alone and has no error bar, because on the other mesh its starting point had no gap on its coarser mesh.

The run with spin–orbit coupling gave no result, because its starting point had no gap on its coarser mesh.

The least gap is 1.05 eV under the least direct one, and absorption between the two, which needs a phonon, a turned spin or both, is left out.

The shift rests on HSE06. Another hybrid can give another gap, which the error bars don't cover.

Local fields differ between the axes, so they can change the birefringence by far more than its error bar here. A self-consistent response to a field includes them, and this spectrum doesn't.

Gaussians at a few k-points give the absorption just above the edge as separate bumps, and what they spill under the least direct gap is cut from ε₂ but kept in ε₁. So the onset and any thin film's efficiency are rough.

Transitions within an open shell (d–d or f–f), which are weak but can set a crystal's colour, aren't described by independent electrons. Nor are the multiplets and the pull of a hole left in such a shell, so an edge that starts on one is rough.

The shift is matched to the least gap, whose edges have opposite spins in HSE06, but light keeps an electron's spin. HSE06's own least direct gap within one spin is 2.34 eV at its few points, against 1.82 eV after that shift. The spectrum therefore probably starts too low, and the values with the shift matched to 2.34 eV are the likelier for the onset, colour and any solar efficiency. These are HSE06's levels at that gap.

```
 spin component 2
 k-point     1 :       0.0000    0.0000    0.0000
  band No.  band energies     occupation
    201       1.0790      1.00000
    202       1.2046      1.00000
    203       3.5478      0.00000
    204       6.4920      0.00000
```

That gap is 3.5478 − 1.2046 = 2.343 eV, so the shift that matches it is 2.343 − 1.337 = 1.01 eV. The same spectrum was read again with that shift. The other tables and the pictures keep the first one.

| Quantity | Matched to the least gap | Matched to the least direct gap |
| --- | --- | --- |
| Shift (eV) | 0.48 | 1.01 |
| Least direct gap (eV) | 1.82 | 2.34 |
| Energy at which absorption first reaches 1 per µm (eV) | 1.94 | 2.44 |
| Mean permittivity | 3.10 | 2.98 |
| Mean index at 1064 nm | 1.776 | 1.739 |
| Ideal solar efficiency of a 500 nm film (%) | 4.2 | 2.0 |
| Ideal solar efficiency of a 2 µm film (%) | 6.9 | 3.0 |
| Colour of daylight after 10 µm (CIELAB) | L* 12, a* 27, b* −47 | L* 90, a* 7, b* 142 |



Further known sources of error: the limited number of empty bands.

## Carrier masses of K2Na2Ca10Ag3HgCl28 (S56)

The bands are VASP's, in r²SCAN, with a Hubbard U where the polymorph has one.

The values are those of state S56, which stands for the polymorph.

### The bands

The cell, in Å, is the one relaxed in r²SCAN+rVV10, with 46 atoms. Tensors below are in its Cartesian frame, directions in square brackets are the nearest short multiples of its vectors, within 8°, and k-points are fractions of its reciprocal vectors.

```
    6.6945     0.0000     0.0000
    0.0118     7.3985     0.0000
    0.2246     0.1059    24.0893
```

The density was found in r²SCAN without spin–orbit coupling, in VASP, with plane waves to 500 eV on a 4×4×2 mesh. rVV10, which serves the forces, is left out. No Hubbard term is added. No atom of the relaxed cell has over 0.4 μB. This run started from those small moments, and the cell ended with 1.0 μB. That state is kept at every temperature. That parts the two spins' edges by 1078 meV for holes and over 1.2 eV for electrons. Once heat disorders the moments both spins would count alike, which can double a band's effective density of states and add up to (k/e) ln 2 to the size of its Seebeck coefficient.

VASP printed these iterations, with the energy, its change and the residuals:

```
       N       E                     dE             d eps       ncg     rms          rms(c)
DAV:   1     0.589511258440E+04    0.58951E+04   -0.17938E+05 22110   0.148E+03
DAV:   2     0.489176621614E+03   -0.54059E+04   -0.52219E+04 27840   0.728E+02
DAV:   3    -0.569076055390E+03   -0.10583E+04   -0.10258E+04 34875   0.329E+02
DAV:   4    -0.671994608580E+03   -0.10292E+03   -0.99449E+02 34290   0.126E+02
DAV:   5    -0.682174182812E+03   -0.10180E+02   -0.99226E+01 34800   0.338E+01
DAV:   6    -0.683732732642E+03   -0.15585E+01   -0.15209E+01 34440   0.106E+01    0.396E+01
DAV:   7    -0.532038474256E+03    0.15169E+03   -0.82014E+01 27825   0.353E+01    0.268E+01
DAV:   8    -0.525294820195E+03    0.67437E+01   -0.17267E+01 36825   0.139E+01    0.240E+01
DAV:   9    -0.522225486192E+03    0.30693E+01   -0.14099E+01 33180   0.122E+01    0.168E+01
DAV:  10    -0.522871439285E+03   -0.64595E+00   -0.51705E+00 35340   0.696E+00    0.606E+00
DAV:  11    -0.522579216745E+03    0.29222E+00   -0.13835E+00 35220   0.519E+00    0.236E+00
DAV:  12    -0.522575991070E+03    0.32257E-02   -0.22388E-01 34080   0.153E+00    0.125E+00
DAV:  13    -0.522568204302E+03    0.77868E-02   -0.19983E-02 33690   0.101E+00    0.702E-01
DAV:  14    -0.522559373410E+03    0.88309E-02   -0.16235E-02 31980   0.709E-01    0.307E-01
DAV:  15    -0.522555333990E+03    0.40394E-02   -0.93258E-03 31890   0.373E-01    0.235E-01
DAV:  16    -0.522552552778E+03    0.27812E-02   -0.47695E-03 33210   0.269E-01    0.172E-01
DAV:  17    -0.522550572705E+03    0.19801E-02   -0.19193E-03 31950   0.282E-01    0.114E-01
DAV:  18    -0.522549305192E+03    0.12675E-02   -0.26508E-03 31380   0.330E-01    0.538E-02
DAV:  19    -0.522549666673E+03   -0.36148E-03   -0.43458E-03 27765   0.141E-01    0.114E-01
DAV:  20    -0.522549633974E+03    0.32698E-04   -0.14000E-04 18525   0.558E-02    0.111E-01
DAV:  21    -0.522549638843E+03   -0.48685E-05   -0.39453E-05 16725   0.325E-02
   1 F= -.52254964E+03 E0= -.52254964E+03  d E =-.283448E-11  mag=     0.9991
```

Transport needs the bands' slopes within a few kT of each edge, which a uniform mesh smooths over where a valley is narrow. So the levels were found on a 6×6×2 mesh. No band bends sharply enough near an edge to need a finer spacing there. The mesh has 40 distinct k-points. 4 valence and 1 conduction levels come within 1.2 eV of the edges, and BoltzTraP2 fitted each by a Fourier series that reaches 89 Å in real space. The density, the levels and the fit took 3800 s on 60 CPUs (AMD EPYC).

These are the levels in eV that VASP returned at those k-points, beginning with the nearest to either edge. V1 is the highest valence level and C1 the lowest conduction level.

| k | V3 | V2 | V1 | C1 |
| --- | --- | --- | --- | --- |
| (0.5, 0.5, 0) | 1.8118 | 1.8354 | 2.9929 | 3.5240 |
| (0.5, 0.5, 0.5) | 1.8118 | 1.8354 | 2.9929 | 3.5240 |
| (0, 0, 0) | 1.8578 | 1.9137 | 2.7556 | 3.2617 |
| (0, 0, 0.5) | 1.8578 | 1.9137 | 2.7560 | 3.2621 |
| (0.333, 0.5, 0) | 1.8090 | 1.8534 | 2.9782 | 3.5114 |
| (0.333, 0.5, 0.5) | 1.8089 | 1.8534 | 2.9782 | 3.5114 |
| (0.167, 0, 0) | 1.8465 | 1.9013 | 2.7717 | 3.2888 |
| (0.167, 0, 0.5) | 1.8465 | 1.9013 | 2.7719 | 3.2890 |
| (0.167, 0.5, 0) | 1.8225 | 1.8673 | 2.9482 | 3.4855 |
| (0.167, 0.5, 0.5) | 1.8226 | 1.8673 | 2.9481 | 3.4855 |
| (0.5, 0.333, 0) | 1.8125 | 1.8532 | 2.9446 | 3.4772 |
| (0.5, 0.333, 0.5) | 1.8125 | 1.8532 | 2.9446 | 3.4772 |
| (0, 0.167, 0) | 1.8622 | 1.9152 | 2.8007 | 3.3152 |
| (0, 0.167, 0.5) | 1.8622 | 1.9152 | 2.8009 | 3.3154 |
| (0, 0.5, 0) | 1.8248 | 1.8707 | 2.9328 | 3.4722 |
| (0, 0.5, 0.5) | 1.8248 | 1.8707 | 2.9328 | 3.4722 |
| (0.333, −0.333, 0) | 1.8126 | 1.8503 | 2.9327 | 3.4627 |
| (0.333, −0.333, 0.5) | 1.8126 | 1.8503 | 2.9327 | 3.4627 |
| (0.333, 0.333, 0) | 1.8365 | 1.8778 | 2.9315 | 3.4666 |
| (0.333, 0.333, 0.5) | 1.8365 | 1.8778 | 2.9315 | 3.4666 |
| (0.333, 0, 0) | 1.8282 | 1.8784 | 2.7923 | 3.3276 |
| (0.333, 0, 0.5) | 1.8282 | 1.8784 | 2.7923 | 3.3276 |
| (0.167, −0.167, 0) | 1.8376 | 1.8923 | 2.8142 | 3.3342 |
| (0.167, −0.167, 0.5) | 1.8376 | 1.8923 | 2.8144 | 3.3343 |
| (0.5, 0, 0) | 1.8221 | 1.8687 | 2.7976 | 3.3403 |
| (0.5, 0, 0.5) | 1.8221 | 1.8686 | 2.7976 | 3.3403 |
| (0.167, 0.167, 0) | 1.8631 | 1.9119 | 2.8185 | 3.3421 |
| (0.167, 0.167, 0.5) | 1.8631 | 1.9120 | 2.8186 | 3.3422 |
| (0.167, −0.333, 0) | 1.8206 | 1.8717 | 2.9062 | 3.4349 |
| (0.167, −0.333, 0.5) | 1.8206 | 1.8717 | 2.9062 | 3.4349 |
| (0.167, 0.333, 0) | 1.8517 | 1.8959 | 2.9031 | 3.4380 |
| (0.167, 0.333, 0.5) | 1.8517 | 1.8959 | 2.9031 | 3.4380 |
| (0, 0.333, 0) | 1.8440 | 1.8925 | 2.8894 | 3.4203 |
| (0, 0.333, 0.5) | 1.8440 | 1.8925 | 2.8894 | 3.4204 |
| (0.333, −0.167, 0) | 1.8200 | 1.8655 | 2.8365 | 3.3686 |
| (0.333, −0.167, 0.5) | 1.8199 | 1.8655 | 2.8365 | 3.3687 |
| (0.333, 0.167, 0) | 1.8466 | 1.8899 | 2.8420 | 3.3771 |
| (0.333, 0.167, 0.5) | 1.8466 | 1.8899 | 2.8420 | 3.3771 |
| (0.5, 0.167, 0) | 1.8280 | 1.8689 | 2.8472 | 3.3854 |
| (0.5, 0.167, 0.5) | 1.8280 | 1.8688 | 2.8472 | 3.3854 |

BoltzTraP2 returned 2.9928 eV for the valence band's top and 3.2617 eV for the conduction band's bottom. Their difference is a gap of 0.269 eV, against 0.279 eV in the run that relaxed the cell, which had rVV10 and other settings. The gap is left as it is, with no hybrid's correction.

A series can swing between its points, so 40 further k-points beside the edges were calculated and kept out of the fit:

| k | V1 calculated | V1 fitted | C1 calculated | C1 fitted |
| --- | --- | --- | --- | --- |
| (0.005, −0.012, −0.022) | 2.7558 | 2.7559 | 3.2620 | 3.2620 |
| (−0.026, −0.009, 0.056) | 2.7563 | 2.7563 | 3.2627 | 3.2628 |
| (−0.016, 0.032, −0.141) | 2.7575 | 2.7576 | 3.2641 | 3.2642 |
| (−0.068, 0.059, 0.114) | 2.7642 | 2.7644 | 3.2732 | 3.2735 |
| (0.005, −0.012, 0.478) | 2.7562 | 2.7563 | 3.2624 | 3.2624 |
| (−0.026, −0.009, −0.444) | 2.7566 | 2.7567 | 3.2631 | 3.2631 |
| (−0.016, 0.032, 0.359) | 2.7578 | 2.7579 | 3.2643 | 3.2644 |
| (−0.068, 0.059, −0.387) | 2.7644 | 2.7647 | 3.2734 | 3.2737 |
| (0.005, 0.155, −0.022) | 2.7951 | 2.7951 | 3.3086 | 3.3087 |
| (−0.026, 0.158, 0.056) | 2.7967 | 2.7967 | 3.3102 | 3.3103 |
| (−0.016, 0.199, −0.141) | 2.8171 | 2.8171 | 3.3343 | 3.3343 |
| (−0.068, 0.226, 0.114) | 2.8345 | 2.8344 | 3.3542 | 3.3542 |
| (0.171, −0.012, −0.022) | 2.7723 | 2.7724 | 3.2899 | 3.2899 |
| (0.14, −0.009, 0.056) | 2.7677 | 2.7678 | 3.2819 | 3.2820 |
| (0.15, 0.032, −0.141) | 2.7720 | 2.7719 | 3.2877 | 3.2877 |
| (0.099, 0.059, 0.114) | 2.7693 | 2.7692 | 3.2809 | 3.2810 |
| (0.171, −0.012, 0.478) | 2.7725 | 2.7725 | 3.2901 | 3.2901 |
| (0.14, −0.009, −0.444) | 2.7679 | 2.7680 | 3.2821 | 3.2822 |
| (0.15, 0.032, 0.359) | 2.7721 | 2.7720 | 3.2879 | 3.2879 |
| (0.099, 0.059, −0.387) | 2.7695 | 2.7694 | 3.2811 | 3.2812 |
| (0.171, 0.488, −0.022) | 2.9485 | 2.9485 | 3.4860 | 3.4860 |
| (0.14, 0.491, 0.056) | 2.9437 | 2.9438 | 3.4818 | 3.4818 |
| (0.15, −0.468, −0.141) | 2.9445 | 2.9445 | 3.4812 | 3.4811 |
| (0.099, −0.441, 0.114) | 2.9336 | 2.9336 | 3.4702 | 3.4701 |
| (0.338, 0.488, −0.022) | 2.9785 | 2.9785 | 3.5119 | 3.5119 |
| (0.307, 0.491, 0.056) | 2.9735 | 2.9735 | 3.5075 | 3.5075 |
| (0.317, −0.468, −0.141) | 2.9742 | 2.9742 | 3.5070 | 3.5070 |
| (0.265, −0.441, 0.114) | 2.9612 | 2.9612 | 3.4942 | 3.4942 |
| (0.338, 0.488, 0.478) | 2.9785 | 2.9785 | 3.5119 | 3.5119 |
| (0.307, 0.491, −0.444) | 2.9735 | 2.9735 | 3.5075 | 3.5075 |
| (0.317, −0.468, 0.359) | 2.9742 | 2.9742 | 3.5070 | 3.5070 |
| (0.265, −0.441, −0.387) | 2.9612 | 2.9612 | 3.4942 | 3.4942 |
| (−0.495, 0.488, −0.022) | 2.9926 | 2.9926 | 3.5237 | 3.5237 |
| (0.474, 0.491, 0.056) | 2.9923 | 2.9923 | 3.5235 | 3.5235 |
| (0.484, −0.468, −0.141) | 2.9908 | 2.9908 | 3.5220 | 3.5219 |
| (0.432, −0.441, 0.114) | 2.9841 | 2.9840 | 3.5151 | 3.5151 |
| (−0.495, 0.488, 0.478) | 2.9926 | 2.9926 | 3.5237 | 3.5237 |
| (0.474, 0.491, −0.444) | 2.9923 | 2.9923 | 3.5235 | 3.5235 |
| (0.484, −0.468, 0.359) | 2.9908 | 2.9908 | 3.5220 | 3.5219 |
| (0.432, −0.441, −0.387) | 2.9840 | 2.9840 | 3.5151 | 3.5151 |

Over all the bands, weighted by how near each level is to its edge, the root mean square miss is 0.1 meV. The series doesn't overshoot the calculated edges.

### Valleys and band edges

A valley is a minimum of a band's distance from the gap. Minima with a barrier of under 15 meV between them count as one valley, which is placed at a point of symmetry if it holds one, and its depth is that of its lowest point. These lie within 0.3 eV of their edge. Copies are those that symmetry makes, less any that are joined in that way, and more copies or bands hold more carriers at the same energy. Each band here holds one electron to a cell, since the two spins are counted apart.

| Carriers | k | Depth (eV) | Copies | Bands |
| --- | --- | --- | --- | --- |
| holes | (0.5, 0.5, 0) | 0.000 | 1 | 1 |
| electrons | (0, 0, 0) | 0.000 | 1 | 1 |

The highest valence band is 0.24 eV wide among the calculated points, and the lowest conduction band 0.26 eV.

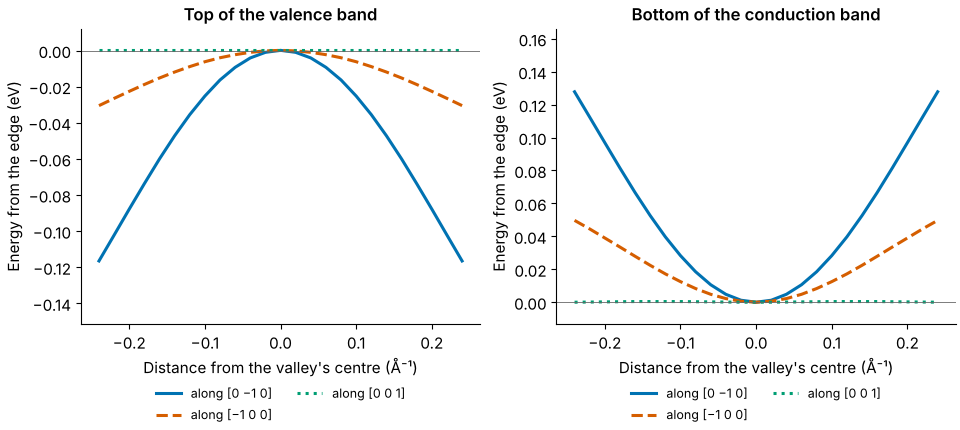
The interpolated bands of K2Na2Ca10Ag3HgCl28 (S56) near each edge, in r²SCAN, along the three principal axes of that side's conductivity. Thick lines are the band at the edge, and thin ones any of the next three that come into view. The two panels have their own scales.

The band at the holes' edge, in eV from that edge, through k = (0.5, 0.5, 0):

| Distance (Å⁻¹) | Along [0 −1 0] | Along [−1 0 0] | Along [0 0 1] |
| --- | --- | --- | --- |
| −0.24 | −0.1165 | −0.0305 | 0.0001 |
| −0.22 | −0.1022 | −0.0265 | 0.0001 |
| −0.20 | −0.0878 | −0.0226 | 0.0001 |
| −0.18 | −0.0737 | −0.0188 | 0.0001 |
| −0.16 | −0.0600 | −0.0152 | 0.0001 |
| −0.14 | −0.0472 | −0.0119 | 0.0001 |
| −0.12 | −0.0355 | −0.0089 | 0.0001 |
| −0.10 | −0.0252 | −0.0062 | 0.0001 |
| −0.08 | −0.0163 | −0.0040 | 0.0001 |
| −0.06 | −0.0093 | −0.0023 | 0.0001 |
| −0.04 | −0.0041 | −0.0010 | 0.0001 |
| −0.02 | −0.0010 | −0.0002 | 0.0001 |
| 0.00 | 0.0001 | 0.0001 | 0.0001 |
| 0.02 | −0.0010 | −0.0002 | 0.0001 |
| 0.04 | −0.0041 | −0.0010 | 0.0001 |
| 0.06 | −0.0093 | −0.0023 | 0.0001 |
| 0.08 | −0.0163 | −0.0040 | 0.0001 |
| 0.10 | −0.0252 | −0.0062 | 0.0001 |
| 0.12 | −0.0355 | −0.0089 | 0.0001 |
| 0.14 | −0.0472 | −0.0119 | 0.0001 |
| 0.16 | −0.0600 | −0.0152 | 0.0001 |
| 0.18 | −0.0737 | −0.0188 | 0.0001 |
| 0.20 | −0.0878 | −0.0226 | 0.0001 |
| 0.22 | −0.1022 | −0.0265 | 0.0001 |
| 0.24 | −0.1165 | −0.0305 | 0.0001 |

Its rise is its mean move away from the gap at ±0.04 Å⁻¹, and a parabola has m/mₑ = 3.81 eV Å² × k² over that rise. These masses are the fitted series' at this one point, and the next section's average over all the warm carriers.

| Along | Rise (meV) | Mass (mₑ) |
| --- | --- | --- |
| [0 −1 0] | 4.20 | 1.5 |
| [−1 0 0] | 1.10 | 5.5 |
| [0 0 1] | 0.00 | flat |

The band at the electrons' edge, in eV from that edge, through k = (0, 0, 0):

| Distance (Å⁻¹) | Along [0 −1 0] | Along [−1 0 0] | Along [0 0 1] |
| --- | --- | --- | --- |
| −0.24 | 0.1278 | 0.0497 | 0.0000 |
| −0.22 | 0.1124 | 0.0445 | 0.0001 |
| −0.20 | 0.0969 | 0.0390 | 0.0002 |
| −0.18 | 0.0815 | 0.0335 | 0.0003 |
| −0.16 | 0.0666 | 0.0279 | 0.0004 |
| −0.14 | 0.0526 | 0.0224 | 0.0004 |
| −0.12 | 0.0397 | 0.0172 | 0.0004 |
| −0.10 | 0.0283 | 0.0125 | 0.0004 |
| −0.08 | 0.0185 | 0.0083 | 0.0003 |
| −0.06 | 0.0106 | 0.0048 | 0.0002 |
| −0.04 | 0.0048 | 0.0022 | 0.0001 |
| −0.02 | 0.0012 | 0.0006 | 0.0000 |
| 0.00 | 0.0000 | 0.0000 | 0.0000 |
| 0.02 | 0.0012 | 0.0006 | 0.0000 |
| 0.04 | 0.0048 | 0.0022 | 0.0001 |
| 0.06 | 0.0106 | 0.0048 | 0.0002 |
| 0.08 | 0.0185 | 0.0083 | 0.0003 |
| 0.10 | 0.0283 | 0.0125 | 0.0004 |
| 0.12 | 0.0397 | 0.0172 | 0.0004 |
| 0.14 | 0.0526 | 0.0224 | 0.0004 |
| 0.16 | 0.0666 | 0.0279 | 0.0004 |
| 0.18 | 0.0815 | 0.0335 | 0.0003 |
| 0.20 | 0.0969 | 0.0390 | 0.0002 |
| 0.22 | 0.1124 | 0.0445 | 0.0001 |
| 0.24 | 0.1278 | 0.0497 | 0.0000 |

Its rises and masses are found in the same way.

| Along | Rise (meV) | Mass (mₑ) |
| --- | --- | --- |
| [0 −1 0] | 4.80 | 1.3 |
| [−1 0 0] | 2.20 | 2.8 |
| [0 0 1] | 0.10 | flat |

### Effective masses

The mass that counts for conduction averages over every valley and band that the carriers occupy. With one time τ between collisions, σ = ne²τ/m, so the calculated σ/τ and n give the tensor 1/m without any knowledge of τ.

For holes at 300 K, BoltzTraP2 returned these densities and conductivities, with σ/τ in 10¹⁶ S/(m s):

| Fermi level into the band (eV) | Holes per cm³ | xx | xy | xz | yy | yz | zz |
| --- | --- | --- | --- | --- | --- | --- | --- |
| −0.230 | 1.09×10¹⁶ | 0.0025 | 0.0002 | 0.0000 | 0.0174 | 0.0000 | 0.0000 |
| −0.210 | 2.36×10¹⁶ | 0.0055 | 0.0004 | 0.0000 | 0.0376 | 0.0000 | 0.0000 |
| −0.190 | 5.12×10¹⁶ | 0.0119 | 0.0008 | 0.0000 | 0.0816 | 0.0000 | 0.0000 |
| −0.170 | 1.11×10¹⁷ | 0.0259 | 0.0017 | 0.0000 | 0.1768 | 0.0000 | 0.0000 |
| −0.150 | 2.40×10¹⁷ | 0.0560 | 0.0037 | 0.0000 | 0.3829 | 0.0000 | 0.0000 |
| −0.130 | 5.20×10¹⁷ | 0.1212 | 0.0080 | 0.0000 | 0.8285 | 0.0000 | 0.0000 |
| −0.110 | 1.12×10¹⁸ | 0.2613 | 0.0173 | 0.0000 | 1.7890 | 0.0000 | 0.0000 |
| −0.090 | 2.41×10¹⁸ | 0.5601 | 0.0369 | 0.0000 | 3.8461 | 0.0000 | 0.0000 |
| −0.070 | 5.15×10¹⁸ | 1.1855 | 0.0777 | 0.0000 | 8.1923 | 0.0000 | 0.0000 |
| −0.050 | 1.08×10¹⁹ | 2.4449 | 0.1582 | 0.0000 | 17.1244 | 0.0000 | 0.0000 |
| −0.030 | 2.20×10¹⁹ | 4.7976 | 0.3025 | 0.0000 | 34.5333 | 0.0000 | 0.0000 |
| −0.010 | 4.23×10¹⁹ | 8.6376 | 0.5154 | 0.0000 | 65.5087 | 0.0000 | 0.0000 |
| +0.010 | 7.52×10¹⁹ | 13.6892 | 0.7266 | 0.0000 | 113.7720 | 0.0000 | 0.0001 |

Between those rows, the 4.2×10¹⁷ holes per cm³ of a net doping of 10¹⁷ have this σ/τ, in the same unit:

```
    0.097368     0.006439     0.000000
    0.006439     0.665486     0.000000
    0.000000     0.000000     0.000000
```

Dividing by ne²/mₑ = 1.176, also in that unit, gives 1/m in 1/mₑ:

```
    0.08280     0.00548     0.00000
    0.00548     0.56590     0.00000
    0.00000     0.00000     0.00000
```

Its principal masses are 1.8 along [0 1 0], 12 along [1 0 0] and over 30 along [0 0 1]. The conductivity mass of grains side by side is their harmonic mean, 4.62 mₑ. The Fermi level lies 0.136 eV from the edge, inside the gap, where one parabolic band of free electrons would hold 1.32×10¹⁷ per cm³. The density-of-states mass is therefore (4.17×10¹⁷/1.32×10¹⁷)^(2/3) = 2.16 mₑ.

With four different tenths of the k-points left out of the fit, though never the two at the edges, the conductivity mass is 4.624, 4.627, 4.625 and 4.630. Its largest change, 0.0052 mₑ, is taken as the error from the sampling.

For electrons at 300 K, BoltzTraP2 returned these densities and conductivities, with σ/τ in 10¹⁶ S/(m s):

| Fermi level into the band (eV) | Electrons per cm³ | xx | xy | xz | yy | yz | zz |
| --- | --- | --- | --- | --- | --- | --- | --- |
| −0.219 | 1.16×10¹⁶ | 0.0055 | 0.0007 | 0.0000 | 0.0205 | 0.0000 | 0.0000 |
| −0.199 | 2.51×10¹⁶ | 0.0118 | 0.0016 | 0.0000 | 0.0444 | 0.0000 | 0.0000 |
| −0.179 | 5.43×10¹⁶ | 0.0256 | 0.0034 | 0.0000 | 0.0962 | 0.0000 | 0.0000 |
| −0.159 | 1.18×10¹⁷ | 0.0555 | 0.0073 | 0.0000 | 0.2085 | 0.0000 | 0.0000 |
| −0.139 | 2.55×10¹⁷ | 0.1201 | 0.0159 | 0.0000 | 0.4514 | 0.0000 | 0.0000 |
| −0.119 | 5.51×10¹⁷ | 0.2593 | 0.0343 | 0.0000 | 0.9759 | 0.0000 | 0.0000 |
| −0.099 | 1.19×10¹⁸ | 0.5579 | 0.0738 | 0.0000 | 2.1038 | 0.0000 | 0.0001 |
| −0.079 | 2.55×10¹⁸ | 1.1900 | 0.1574 | 0.0000 | 4.5065 | 0.0000 | 0.0001 |
| −0.059 | 5.41×10¹⁸ | 2.4930 | 0.3299 | 0.0000 | 9.5287 | 0.0000 | 0.0003 |
| −0.039 | 1.12×10¹⁹ | 5.0414 | 0.6670 | 0.0000 | 19.6376 | 0.0000 | 0.0005 |
| −0.019 | 2.23×10¹⁹ | 9.5583 | 1.2634 | 0.0000 | 38.6455 | 0.0000 | 0.0009 |
| +0.001 | 4.15×10¹⁹ | 16.3586 | 2.1539 | 0.0000 | 70.7897 | 0.0000 | 0.0013 |
| +0.021 | 7.15×10¹⁹ | 24.4433 | 3.1780 | 0.0000 | 118.3100 | 0.0000 | 0.0015 |

Between those rows, the 4.2×10¹⁷ electrons per cm³ of a net doping of 10¹⁷ have this σ/τ, in the same unit:

```
    0.196444     0.025990     0.000000
    0.025990     0.738937     0.000000
    0.000000     0.000000     0.000024
```

Dividing by ne²/mₑ = 1.176, also in that unit, gives 1/m in 1/mₑ:

```
    0.16706     0.02210     0.00000
    0.02210     0.62841     0.00000
    0.00000     0.00000     0.00002
```

Its principal masses are 1.6 along [0 1 0], 6.0 along [1 0 0] and over 30 along [0 0 1]. The conductivity mass of grains side by side is their harmonic mean, 3.77 mₑ. The Fermi level lies 0.126 eV from the edge, inside the gap, where one parabolic band of free electrons would hold 1.90×10¹⁷ per cm³. The density-of-states mass is therefore (4.17×10¹⁷/1.90×10¹⁷)^(2/3) = 1.69 mₑ.

With four different tenths of the k-points left out of the fit, though never the two at the edges, the conductivity mass is 3.786, 3.772, 3.771 and 3.771. Its largest change, 0.014 mₑ, is taken as the error from the sampling. BoltzTraP2's four fits and sums, for both carriers, took 3 s on 4 CPUs (Intel Xeon).

Hotter carriers reach further from the edge, where a band is no longer a parabola and other valleys begin:

| Carriers | T (K) | Lightest | Middle | Heaviest | Conductivity mass | Density-of-states mass |
| --- | --- | --- | --- | --- | --- | --- |
| holes | 300 | 1.77 | 12.1 | over 30 | 4.62 | 2.16 |
| holes | 600 | 2.31 | 23.4 | over 30 | 6.31 | 1.78 |
| holes | 900 | 3.09 | over 30 | over 30 | 8.57 | 1.53 |
| electrons | 300 | 1.59 | 6.02 | over 30 | 3.77 | 1.69 |
| electrons | 600 | 2.08 | 12.3 | over 30 | 5.34 | 1.50 |
| electrons | 900 | 2.78 | 20.8 | over 30 | 7.36 | 1.34 |

### The undoped crystal

A band holds carriers as N = 2(m kT/2πħ²)^(3/2) levels at its edge would, with m the density-of-states mass above. Heat then excites nᵢ = √(N_c N_v) exp(−E_g/2kT) of each kind. The gap is 0.269 eV, as these bands have it, with no hybrid's correction, which may make nᵢ too high, and is kept at its value for atoms at rest.

| T (K) | N_c (per cm³) | N_v (per cm³) | E_g/2kT | nᵢ (per cm³) | Fermi level above the valence top (eV) |
| --- | --- | --- | --- | --- | --- |
| 300 | 5.50×10¹⁹ | 7.95×10¹⁹ | 5.20 | 3.65×10¹⁷ | 0.139 |
| 600 | 1.30×10²⁰ | 1.69×10²⁰ | 2.60 | 1.10×10¹⁹ | 0.141 |
| 900 | 2.03×10²⁰ | 2.46×10²⁰ | 1.73 | 3.95×10¹⁹ | 0.142 |

### Limits

A mass's error bar is its largest change when a tenth of the k-points is left out of the fit. That covers the sampling alone, and not the functional or the model. Heat excites so many carriers across this gap that a net doping of 10¹⁷ means 4.2×10¹⁷ holes or 4.2×10¹⁷ electrons per cm³ at 300 K, and the masses are for those. Spin–orbit coupling is left out of S56, though heavy elements make up much of a band edge in the run that relaxed the cell, so that side's mass is uncertain. Any open shell's filling is the one in which the run settled, and wasn't compared with others. No Boltzmann mobility is given. Moments that heat has disordered would scatter the carriers and change their bands, which this calculation leaves out. Whether the crystal can be doped is a question for its defects.

## Thermoelectric transport in K2Na2Ca10Ag3HgCl28 (S56)

The bands are VASP's, in r²SCAN, with a Hubbard U where the polymorph has one.

The values are those of state S56, which stands for the polymorph. The bands, and any rates of scattering, are those of the calculation of the carriers.

### From the bands alone

The Seebeck coefficient S is the mean entropy that a carrier takes with it, over its charge. It depends on how the time between collisions changes with energy, and not on its size, so with few carriers, all of one kind, the bands nearly settle it. Rigid bands are filled to each doping. Two simple models show how much it hangs on the scattering: one time for all carriers, and a rate in proportion to the density of states, as sound waves give. σ/τ is the conductivity for each second of that one time. A mean S is tr(σS)/tr σ, in which each direction counts by its conductivity, so off-diagonal terms can put it outside the three entries shown. The second model's rate can turn the sign of S, which is that model's doing and no prediction. Where heat excites about as many carriers as the doping gives, electrons and holes cancel in S, which then hangs on the gap and on the ratio of their times.

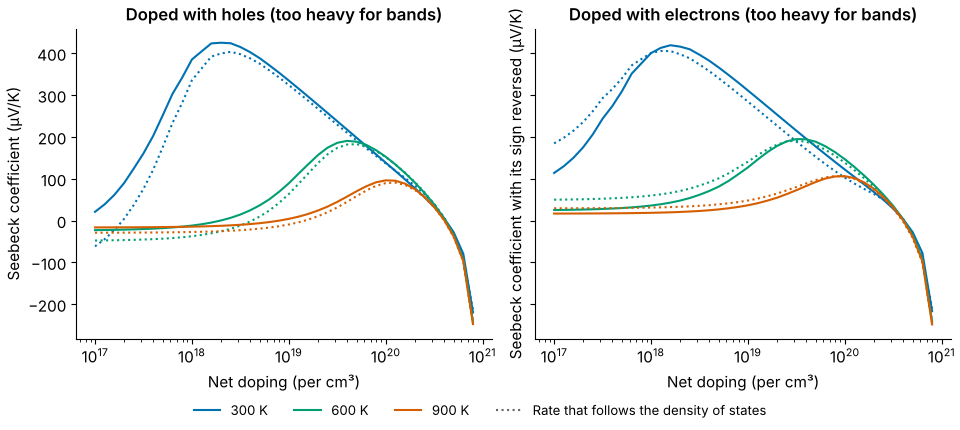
The Seebeck coefficient of K2Na2Ca10Ag3HgCl28 (S56) from its bands alone, for grains side by side. Solid lines give every carrier the same time between collisions, and dotted ones a rate of scattering in proportion to the density of states. Where the carriers are too heavy for bands, the values are only formal.

With holes, which are too heavy for band transport, so that these are formal values, BoltzTraP2's sums give the following, with S in μV/K:

| T (K) | Net doping per cm³ | Fermi level into the band (eV) | S xx | S yy | S zz | Mean S | Mean S in the second model | σ/τ (S/(m s)) |
| --- | --- | --- | --- | --- | --- | --- | --- | --- |
| 300 | 10¹⁷ | −0.136 | −120 | +50 | −468 | +21 | −62 | 5.00×10¹⁵ |
| 300 | 3×10¹⁷ | −0.129 | +3 | +181 | −479 | +152 | +67 | 5.17×10¹⁵ |
| 300 | 10¹⁸ | −0.110 | +283 | +402 | −444 | +385 | +336 | 7.69×10¹⁵ |
| 300 | 3×10¹⁸ | −0.084 | +363 | +425 | −120 | +417 | +399 | 1.88×10¹⁶ |
| 300 | 10¹⁹ | −0.052 | +291 | +341 | +250 | +335 | +324 | 6.05×10¹⁶ |
| 300 | 3×10¹⁹ | −0.021 | +197 | +248 | +240 | +242 | +234 | 1.78×10¹⁷ |
| 300 | 10²⁰ | +0.021 | +85 | +144 | +146 | +138 | +137 | 5.50×10¹⁷ |
| 300 | 3×10²⁰ | +0.086 | −15 | +41 | +162 | +38 | +45 | 1.28×10¹⁸ |
| 600 | 10¹⁷ | −0.141 | −89 | −14 | −211 | −23 | −48 | 1.05×10¹⁷ |
| 600 | 3×10¹⁷ | −0.141 | −87 | −11 | −211 | −20 | −46 | 1.04×10¹⁷ |
| 600 | 10¹⁸ | −0.139 | −81 | −2 | −212 | −12 | −37 | 1.04×10¹⁷ |
| 600 | 3×10¹⁸ | −0.134 | −62 | +22 | −212 | +13 | −14 | 1.05×10¹⁷ |
| 600 | 10¹⁹ | −0.117 | +5 | +100 | −204 | +89 | +63 | 1.11×10¹⁷ |
| 600 | 3×10¹⁹ | −0.079 | +117 | +192 | −102 | +184 | +172 | 1.63×10¹⁷ |
| 600 | 10²⁰ | −0.012 | +110 | +156 | +159 | +153 | +152 | 4.14×10¹⁷ |
| 600 | 3×10²⁰ | +0.079 | +16 | +47 | +162 | +45 | +46 | 9.18×10¹⁷ |
| 900 | 10¹⁷ | −0.142 | −59 | −12 | −103 | −16 | −29 | 2.65×10¹⁷ |
| 900 | 3×10¹⁷ | −0.142 | −58 | −11 | −103 | −16 | −29 | 2.65×10¹⁷ |
| 900 | 10¹⁸ | −0.141 | −57 | −10 | −103 | −14 | −27 | 2.65×10¹⁷ |
| 900 | 3×10¹⁸ | −0.139 | −55 | −6 | −102 | −10 | −23 | 2.64×10¹⁷ |
| 900 | 10¹⁹ | −0.131 | −44 | +9 | −100 | +4 | −9 | 2.64×10¹⁷ |
| 900 | 3×10¹⁹ | −0.109 | −14 | +48 | −83 | +42 | +29 | 2.74×10¹⁷ |
| 900 | 10²⁰ | −0.045 | +47 | +100 | +22 | +96 | +90 | 3.80×10¹⁷ |
| 900 | 3×10²⁰ | +0.069 | +14 | +40 | +105 | +39 | +38 | 6.92×10¹⁷ |

With four different tenths of the k-points left out of the fit, the mean S at 300 K and 10¹⁹ holes per cm³ is +334.8, +334.8, +334.7 and +334.9.

With electrons, which are too heavy for band transport, so that these are formal values, BoltzTraP2's sums give the following, with S in μV/K:

| T (K) | Net doping per cm³ | Fermi level into the band (eV) | S xx | S yy | S zz | Mean S | Mean S in the second model | σ/τ (S/(m s)) |
| --- | --- | --- | --- | --- | --- | --- | --- | --- |
| 300 | 10¹⁷ | −0.126 | −229 | −88 | −454 | −114 | −185 | 5.12×10¹⁵ |
| 300 | 3×10¹⁷ | −0.119 | −314 | −216 | −438 | −235 | −286 | 5.56×10¹⁵ |
| 300 | 10¹⁸ | −0.101 | −401 | −400 | −381 | −400 | −401 | 9.09×10¹⁵ |
| 300 | 3×10¹⁸ | −0.074 | −365 | −409 | −296 | −400 | −376 | 2.29×10¹⁶ |
| 300 | 10¹⁹ | −0.042 | −270 | −322 | −192 | −311 | −284 | 7.37×10¹⁶ |
| 300 | 3×10¹⁹ | −0.010 | −174 | −230 | −94 | −219 | −193 | 2.14×10¹⁷ |
| 300 | 10²⁰ | +0.036 | −66 | −133 | +19 | −122 | −102 | 6.35×10¹⁷ |
| 300 | 3×10²⁰ | +0.104 | +26 | −38 | +120 | −33 | −36 | 1.39×10¹⁸ |
| 600 | 10¹⁷ | −0.127 | −90 | −16 | −211 | −25 | −50 | 1.05×10¹⁷ |
| 600 | 3×10¹⁷ | −0.127 | −92 | −19 | −211 | −28 | −52 | 1.05×10¹⁷ |
| 600 | 10¹⁸ | −0.125 | −98 | −27 | −210 | −36 | −60 | 1.05×10¹⁷ |
| 600 | 3×10¹⁸ | −0.120 | −114 | −52 | −207 | −60 | −82 | 1.07×10¹⁷ |
| 600 | 10¹⁹ | −0.103 | −154 | −123 | −193 | −127 | −141 | 1.19×10¹⁷ |
| 600 | 3×10¹⁹ | −0.065 | −174 | −197 | −143 | −194 | −191 | 1.85×10¹⁷ |
| 600 | 10²⁰ | +0.004 | −104 | −153 | −42 | −147 | −138 | 4.76×10¹⁷ |
| 600 | 3×10²⁰ | +0.098 | −3 | −45 | +84 | −41 | −38 | 1.02×10¹⁸ |
| 900 | 10¹⁷ | −0.126 | −59 | −12 | −103 | −17 | −29 | 2.65×10¹⁷ |
| 900 | 3×10¹⁷ | −0.126 | −59 | −12 | −103 | −17 | −30 | 2.65×10¹⁷ |
| 900 | 10¹⁸ | −0.125 | −60 | −14 | −103 | −19 | −31 | 2.65×10¹⁷ |
| 900 | 3×10¹⁸ | −0.123 | −63 | −18 | −104 | −23 | −35 | 2.66×10¹⁷ |
| 900 | 10¹⁹ | −0.115 | −71 | −33 | −104 | −37 | −48 | 2.69×10¹⁷ |
| 900 | 3×10¹⁹ | −0.093 | −89 | −68 | −99 | −70 | −78 | 2.89×10¹⁷ |
| 900 | 10²⁰ | −0.029 | −90 | −108 | −55 | −106 | −105 | 4.23×10¹⁷ |
| 900 | 3×10²⁰ | +0.087 | −12 | −40 | +53 | −38 | −35 | 7.77×10¹⁷ |

With four different tenths of the k-points left out of the fit, the mean S at 300 K and 10¹⁹ electrons per cm³ is −311.3, −311.0, −311.0 and −311.0.

### Limits

The error bar on a Seebeck coefficient from the bands alone is its largest change when a tenth of the k-points is left out of the fit. That covers the sampling alone, and not the functional or the model. Heat excites so many carriers across this gap that a net doping of 10¹⁷ means 4.2×10¹⁷ holes or 4.2×10¹⁷ electrons per cm³ at 300 K, and the masses are for those. Spin–orbit coupling is left out of S56, though heavy elements make up much of a band edge in the run that relaxed the cell, so that side's mass is uncertain. No Hubbard term is added. No atom of the relaxed cell has over 0.4 μB. This run started from those small moments, and the cell ended with 1.0 μB. That state is kept at every temperature. That parts the two spins' edges by 1078 meV for holes and over 1.2 eV for electrons. Once heat disorders the moments both spins would count alike, which can double a band's effective density of states and add up to (k/e) ln 2 to the size of its Seebeck coefficient. Any open shell's filling is the one in which the run settled, and wasn't compared with others. No power factor is given. Moments that heat has disordered would scatter the carriers and change their bands, which this calculation leaves out. The holes are so heavy that they may hop, and the Seebeck coefficient of a band then doesn't apply. The electrons are so heavy that they may hop, and the Seebeck coefficient of a band then doesn't apply. The bands are taken as rigid, and as they are at 0 K. Whether the crystal can be doped so far, or survives these temperatures, isn't decided here.
